# Simulated properties of MgTiH2N, polymorph F2

The nominal charges in MgTiH2N are Mg +2, Ti +3, H -1 and N -3. A structure search gave the polymorphs and their orderings their names. “The learned potential” is the interatomic potential of that search. Our DFT code, like VASP, is a plane-wave DFT code. These logs supplement a report on the compound, whose other calculations supply the inputs that aren't derived here.

F2-1, one ordering of polymorph F2, as relaxed in r²SCAN+rVV10 with no U, in fractional coordinates:
R3m; a 3.017, b 3.017, c 137.041, α 90.0, β 90.0, γ 120.0
Mg 3a 0.000 0.000 0.727
Mg 3a 0.667 0.333 0.755
Mg 3a 0.667 0.333 0.810
Mg 3a 0.333 0.667 0.838
Mg 3a 0.333 0.667 0.894
Mg 3a 0.000 0.000 0.922
Mg 3a 0.000 0.000 0.979
Mg 3a 0.000 0.000 0.673
Ti 3a 0.667 0.333 0.709
Ti 3a 0.333 0.667 0.691
Ti 3a 0.333 0.667 0.792
Ti 3a 0.000 0.000 0.775
Ti 3a 0.000 0.000 0.876
Ti 3a 0.667 0.333 0.858
Ti 3a 0.667 0.333 0.959
Ti 3a 0.333 0.667 0.942
H 3a 0.000 0.000 0.999
H 3a 0.333 0.667 0.749
H 3a 0.667 0.333 0.734
H 3a 0.333 0.667 0.769
H 3a 0.000 0.000 0.761
H 3a 0.000 0.000 0.833
H 3a 0.333 0.667 0.817
H 3a 0.000 0.000 0.853
H 3a 0.667 0.333 0.845
H 3a 0.667 0.333 0.916
H 3a 0.000 0.000 0.901
H 3a 0.667 0.333 0.936
H 3a 0.333 0.667 0.928
H 3a 0.333 0.667 0.985
H 3a 0.333 0.667 0.965
H 3a 0.667 0.333 0.973
N 3a 0.667 0.333 0.683
N 3a 0.000 0.000 0.700
N 3a 0.333 0.667 0.718
N 3a 0.667 0.333 0.784
N 3a 0.000 0.000 0.801
N 3a 0.333 0.667 0.867
N 3a 0.667 0.333 0.884
N 3a 0.000 0.000 0.950
Mg has 6 H/N at 1.91–2.17 Å; Ti has 6 or 7 H/N at 1.85–2.13 Å; Ti–Ti contacts of 2.96–3.02 Å.
By those neighbours, the Mg polyhedra share edges with one another and form sheets; the Ti polyhedra share corners and edges with one another and form sheets. All the bonds between cations and anions together form sheets.

A calculation below may use another cell or other axes, or relax the structure again.

## Magnetism of MgTiH2N, polymorph F2

These runs look for the magnetic ground state. They fix a Hubbard U, try several fillings of the open shells, and go on to compare spin orders where there are any to compare.

Starting structure, polymorph F2 (state F2-1), as r²SCAN+rVV10 relaxed it
atoms  volume (Å³ an atom)
40     9.001

Our DFT code, linear response in r²SCAN+U, polymorph F2, in a first state, with U in = Ti 4.0 eV, cell repeated 2×1×1
Crystal: 80 atoms, lattice volume = 720.091 Å³
Ti (atom 32 and its equivalents): n₀ = 2.4814, χ₀ = -0.6959 eV⁻¹, χ = -0.1563 eV⁻¹, U = 4.950 eV
Ti (atom 33 and its equivalents): n₀ = 2.4850, χ₀ = -0.7060 eV⁻¹, χ = -0.1545 eV⁻¹, U = 5.044 eV
Ti (atom 34 and its equivalents): n₀ = 2.4451, χ₀ = -0.5991 eV⁻¹, χ = -0.1537 eV⁻¹, U = 4.794 eV
Ti (atom 35 and its equivalents): n₀ = 2.8569, χ₀ = -0.5841 eV⁻¹, χ = -0.1598 eV⁻¹, U = 4.516 eV
Ti (atom 36 and its equivalents): n₀ = 2.4433, χ₀ = -0.5855 eV⁻¹, χ = -0.1541 eV⁻¹, U = 4.707 eV
Ti (atom 37 and its equivalents): n₀ = 2.8608, χ₀ = -0.5729 eV⁻¹, χ = -0.1590 eV⁻¹, U = 4.485 eV
Ti (atom 38 and its equivalents): n₀ = 2.7788, χ₀ = -0.5970 eV⁻¹, χ = -0.1683 eV⁻¹, U = 4.299 eV
Ti (atom 39 and its equivalents): n₀ = 2.7831, χ₀ = -0.5958 eV⁻¹, χ = -0.1665 eV⁻¹, U = 4.370 eV

Our DFT code, linear response in r²SCAN+U, polymorph F2, in the lowest state of the search below, with U in = Ti 4.65 eV, cell repeated 2×1×1
Crystal: 80 atoms, lattice volume = 720.091 Å³
Ti (atom 32 and its equivalents): n₀ = 2.4122, χ₀ = -0.6580 eV⁻¹, χ = -0.1557 eV⁻¹, U = 4.903 eV
Ti (atom 33 and its equivalents): n₀ = 2.4745, χ₀ = -0.5669 eV⁻¹, χ = -0.1456 eV⁻¹, U = 5.111 eV
Ti (atom 34 and its equivalents): n₀ = 2.4164, χ₀ = -0.5189 eV⁻¹, χ = -0.1481 eV⁻¹, U = 4.790 eV
Ti (atom 35 and its equivalents): n₀ = 2.8269, χ₀ = -0.4392 eV⁻¹, χ = -0.1497 eV⁻¹, U = 4.359 eV
Ti (atom 36 and its equivalents): n₀ = 2.3935, χ₀ = -0.5809 eV⁻¹, χ = -0.1540 eV⁻¹, U = 4.761 eV
Ti (atom 37 and its equivalents): n₀ = 2.8569, χ₀ = -0.5947 eV⁻¹, χ = -0.1529 eV⁻¹, U = 4.883 eV
Ti (atom 38 and its equivalents): n₀ = 2.7261, χ₀ = -0.4350 eV⁻¹, χ = -0.1543 eV⁻¹, U = 4.188 eV
Ti (atom 39 and its equivalents): n₀ = 2.8027, χ₀ = -0.5937 eV⁻¹, χ = -0.1513 eV⁻¹, U = 4.952 eV



Occupation-matrix control in r²SCAN+U, polymorph F2, Ti with 0 electrons on two of the cell's eight Ti ions, over which the whole cell's energy is shared, while the others start as they last ended: 1 of 1 starts converged (the shell has 1 high-spin filling), and the lowest 1 are listed
start           above lowest (eV an ion)  gap (eV)  moments (μB)
↑ none, ↓ none  0.0000                    0.00      Ti |m| 0.02 to 0.62

Occupation-matrix control in r²SCAN+U, polymorph F2, Ti with 1 electrons on six of the cell's eight Ti ions, over which the whole cell's energy is shared, while the others start as they last ended: 5 of 5 starts converged (the shell has 5 high-spin fillings), and the lowest 5 are listed
start            above lowest (eV an ion)  gap (eV)  moments (μB)
↑ xy, ↓ none     0.0000                    0.00      Ti |m| 0.23 to 0.76
↑ yz, ↓ none     0.0041                    0.00      Ti |m| 0.07 to 0.74
↑ xz, ↓ none     0.0132                    0.00      Ti |m| 0.01 to 0.62
↑ z2, ↓ none     0.0161                    0.00      Ti |m| 0.01 to 0.70
↑ x2-y2, ↓ none  0.0174                    0.00      Ti |m| 0.13 to 0.62

The routes to the ground state at that U, polymorph F2. Each is named for its start, which the run is free to leave. The fillings tried have the nominal charge's count of electrons, or one within an electron of it. Where none of them beat the state that the search began with, an element's lowest filling is that state's
route                          E (eV)         gap (eV)  moments (μB)
lowest of all                  -38780.34482   0.0       Ti +0.46,-0.46,-0.27,+0.26,-0.23,+0.21,-0.58,+0.84
each element's lowest filling  -38780.34482   0.0       Ti +0.46,-0.46,-0.27,+0.26,-0.23,+0.21,-0.58,+0.84
Our code's search              -38780.28401   0.0       Ti -0.07,+0.57,-0.24,+0.21,+0.24,-0.21,+0.84,-0.57
U-ramping                      not converged            none

Unlike fillings after relaxation of the cell and atoms in r²SCAN+U+D4, polymorph F2. The spin orders are calculated on filling 2
state      atoms  volume (Å³ an atom)  space group  E (eV)        gap (eV)  moments (μB)
filling 1  40     9.618                P1           -38784.48482  0.0       Ti +0.21,+0.72,+0.00,-0.00,+0.03,+0.01,+0.82,+0.57
filling 2  40     9.784                Cm           -38784.72088  0.0       Ti -0.10,+0.70,+0.00,-0.00,-0.00,-0.00,+0.69,+1.11

The same in HSE06+D4, polymorph F2
state      E (eV)        gap (eV)  moments (μB)
filling 2  -38746.67626  0.0       Ti -0.01,-0.02,-0.00,+0.00,+0.00,+0.00,+0.01,+0.00
filling 1  -38747.0452   0.0       Ti +0.12,+0.41,-0.00,+0.00,-0.01,-0.01,+0.04,+0.04

The primitive cell to which the supercells and wavevectors below refer, and its spins, polymorph F2
a =  -3.0686   0.0016  -0.0009  (Å; length 3.069)
b =  -1.5329  -2.6596   0.0002  (Å; length 3.070)
c =  -1.5217   0.8773  47.9383  (Å; length 47.970)
element  fractional position   moment (μB)
Ti       0.0506 0.9686 0.9274  +0.70
Ti       0.2623 0.3579 0.1182  +0.69
Ti       0.5521 0.7265 0.1717  +1.11
smaller moments, which no order below turns over: Ti -0.10
The search's lowest state has them antiparallel. They are parallel in all that follows, which therefore isn't the ground state.
The search's lowest state had opposed moments. At least one of them, on Ti, is too small in this relaxed state to count among these spins, so every order below may lie above a state that keeps it.

The lowest order after its own relaxation in r²SCAN+U+D4, polymorph F2. A supercell has its own k-mesh, so this energy doesn't compare with the primitive cell's
state         atoms  volume (Å³ an atom)  space group  E (eV)        gap (eV)  moments (μB)
lowest order  80     10.101               P1           -77570.16044  0.0       Ti |m| 0.00 to 1.09



Our DFT code, the lowest of the runs with spin–orbit coupling, polymorph F2. Fully relativistic potentials give this energy a zero of its own.
r²SCAN+U gives a shell that isn't half full too little orbital moment, in an f shell by several times, so its orbital and total moments here are unreliable
Magnetization: |M| = 1.9998 μB,  M = (+0.0000, -1.4145, -1.4137) μB
E sigma→0 (E₀):  -77552.049023 eV
--- Hubbard shell moments (per corrected site; Tr N in electrons; μ in μ_B) ---
  shell 0 (Ti): Tr N=2.2889  μ_S=(-0.0001, +0.0385, +0.0387)  μ_L=(+0.0003, -0.0000, +0.0001)  μ=(+0.0002, +0.0385, +0.0388)
  shell 1 (Ti): Tr N=2.4610  μ_S=(+0.0000, +0.6652, +0.6652)  μ_L=(-0.0020, -0.0106, -0.0098)  μ=(-0.0020, +0.6546, +0.6554)
  shell 2 (Ti): Tr N=2.2780  μ_S=(-0.0000, +0.0093, +0.0092)  μ_L=(+0.0000, -0.0004, -0.0004)  μ=(-0.0000, +0.0089, +0.0088)
  shell 3 (Ti): Tr N=2.7729  μ_S=(-0.0000, +1.2694, +1.2694)  μ_L=(+0.0000, -0.0127, -0.0136)  μ=(+0.0000, +1.2566, +1.2558)
  shell 4 (Ti): Tr N=2.2703  μ_S=(+0.0000, -0.0434, -0.0434)  μ_L=(-0.0000, +0.0005, +0.0011)  μ=(-0.0000, -0.0430, -0.0424)
  (the other shells' lines are left out)

On the structure relaxed in HSE06+D4, polymorph F2 (80 atoms, Cm, 8.71 Å³ an atom). The gaps are between the points of a coarse k-mesh, and so are upper limits
method and order        E (eV)        gap (eV)  net moment (μB)  moments (μB)
HSE06+D4, lowest order  -77498.99761  0.0       1.0              Ti |m| 0.00 to 0.14
runs in which some moments turned over or changed size, to under a third, and which so ended in another state than they started in: that relaxation

Our DFT code, HSE06+D4, polymorph F2: the lowest order once more, with slower mixing, since none of the final hybrid runs ended in it. It is on the structure that r²SCAN+U+D4 relaxed, at 500 eV and on a 4×2×1 k-mesh
Crystal: 80 atoms, lattice volume = 808.110 Å³
Magnetization: 1.7499 μB (232.8749 up, 231.1251 down)
Absolute magnetization: 4.4613 μB (∫|ρ↑−ρ↓|, with the PAW one-centre terms)
E sigma→0 (E₀):  -77491.980380 eV
gap on that mesh (eV): 0.000
element  moment in r²SCAN+U (μB)  in HSE06 (μB)
Ti       +0.65                    +0.22
Ti       +0.68                    +0.54
Ti       -1.08                    -0.10
Ti       -0.65                    -0.27
Ti       +0.69                    +0.59
Ti       +1.09                    +0.08
runs in which some moments turned over or changed size, to under a third, and which so ended in another state than they started in: this one

### Limits

An order is the lowest only among the collinear ones that were tried, and on the one state of the open shells that they started from. Any temperature is for classical spins with fitted couplings. For an open f shell that isn't half filled, those leave out the shell's large anisotropy, and the temperature is no prediction.

## Charges and bonding of MgTiH2N in polymorph F2

Values are for ordering F2-1 (R3m) alone. It stands for 100% of this polymorph's weight at 300 K, which includes any orderings that have no DFT of their own.

Bader's analysis divides space at the surfaces across which the electron density has no gradient, so that each nucleus has a basin. The basins were found in the density of all electrons, rebuilt from the projector-augmented waves, with the weights of Yu and Trinkle in critic2. The smooth valence density was then added up in them, since a grid can't resolve the cusps at the nuclei.

The cell has 40 atoms, and these vectors in Å, which fix the axes x, y and z and all fractional coordinates: a₁ = (-3.0168, 0.0000, 0.0000); a₂ = (1.5084, -2.6126, 0.0000); a₃ = (1.5084, 0.8709, 45.6804). The density is that of r²SCAN+rVV10 in VASP at 600 eV, on a 13×13×1 mesh of k-points, and is tabulated on a grid of 54×54×768 points. No Hubbard U is added. The spins are all under 0.05 μB, as in the relaxation, which need not be the lowest order.

```
       N       E                     dE             d eps       ncg     rms          rms(c)
DAV:   1     0.336693665037E+04    0.33669E+04   -0.76731E+04 27056   0.162E+03
DAV:   2     0.368160757396E+03   -0.29988E+04   -0.27870E+04 41492   0.110E+03
DAV:   3    -0.339027793628E+03   -0.70719E+03   -0.66417E+03 44386   0.579E+02
DAV:   4    -0.434025033723E+03   -0.94997E+02   -0.93163E+02 46016   0.239E+02
DAV:   5    -0.441912097491E+03   -0.78871E+01   -0.77529E+01 44648   0.635E+01
DAV:   6    -0.442995490183E+03   -0.10834E+01   -0.10668E+01 46480   0.257E+01    0.424E+01
DAV:   7    -0.327670726422E+03    0.11532E+03   -0.63225E+01 41792   0.677E+01    0.242E+01
DAV:   8    -0.394455880257E+03   -0.66785E+02   -0.33830E+02 44304   0.621E+01    0.589E+01
DAV:   9    -0.314553041246E+03    0.79903E+02   -0.23812E+02 44600   0.594E+01    0.129E+01
DAV:  10    -0.316475645894E+03   -0.19226E+01   -0.19755E+01 43464   0.260E+01    0.936E+00
DAV:  11    -0.316942317846E+03   -0.46667E+00   -0.14309E+01 44000   0.148E+01    0.841E+00
DAV:  12    -0.316041768739E+03    0.90055E+00   -0.13931E+01 44576   0.107E+01    0.640E+00
DAV:  13    -0.314928483820E+03    0.11133E+01   -0.60750E+00 42296   0.122E+01    0.197E+00
DAV:  14    -0.314882847771E+03    0.45636E-01   -0.91853E-01 43864   0.587E+00    0.128E+00
DAV:  15    -0.314863511246E+03    0.19337E-01   -0.21845E-01 45416   0.220E+00    0.118E+00
DAV:  16    -0.314857985111E+03    0.55261E-02   -0.59545E-02 45920   0.150E+00    0.978E-01
DAV:  17    -0.314849674807E+03    0.83103E-02   -0.30920E-02 44704   0.137E+00    0.533E-01
DAV:  18    -0.314849987292E+03   -0.31248E-03   -0.22610E-02 44432   0.913E-01    0.276E-01
DAV:  19    -0.314849770871E+03    0.21642E-03   -0.70045E-03 44648   0.583E-01    0.135E-01
DAV:  20    -0.314849800347E+03   -0.29476E-04   -0.15913E-03 44440   0.339E-01    0.882E-02
DAV:  21    -0.314849682080E+03    0.11827E-03   -0.69994E-04 41048   0.154E-01    0.610E-02
DAV:  22    -0.314849667951E+03    0.14129E-04   -0.41312E-04 43536   0.167E-01    0.293E-02
DAV:  23    -0.314849656291E+03    0.11660E-04   -0.41384E-05 25912   0.731E-02
   1 F= -.31484966E+03 E0= -.31483593E+03  d E =-.274530E-01  mag=    -0.0001
```

This is critic2's table, with the atoms in order of atomic number. Volumes are in bohr³, each of 0.14818 Å³. The last column has the valence electrons in each basin, and the columns cp, ncp and mult, which label the sites, aren't used. Nor are Pop and Lap, the sums of the whole density and its Laplacian, which the cusps spoil.

```
* Integrated atomic properties
# Integrable properties 1 to 4
# Id   cp   ncp   Name  Z   mult     Volume            Pop             Lap          electrons
  1    1    1      H    1   --   8.41359506E+01  1.82656545E+00  1.79378699E-01  1.80881319E+00
  2    2    2      H    1   --   7.56618296E+01  1.81765873E+00 -3.16109595E-01  1.79474426E+00
  3    3    3      H    1   --   8.43090534E+01  1.82639534E+00 -3.39322510E-01  1.80882653E+00
  4    4    4      H    1   --   4.09378893E+01  1.68104018E+00  6.92989028E-01  1.68025543E+00
  5    5    5      H    1   --   5.06729585E+01  1.80075136E+00 -1.12865754E-01  1.78162511E+00
  6    6    6      H    1   --   7.73994452E+01  1.81667093E+00 -1.35876338E-02  1.79406659E+00
  7    7    7      H    1   --   8.54616654E+01  1.82530508E+00  2.33707991E-01  1.80763692E+00
  8    8    8      H    1   --   4.09299311E+01  1.68394313E+00 -2.08654575E-01  1.68327022E+00
  9    9    9      H    1   --   5.05026495E+01  1.80332708E+00  3.00158910E-01  1.78388861E+00
  10   10   10     H    1   --   7.77199520E+01  1.81511793E+00 -2.21520538E-01  1.79303097E+00
  11   11   11     H    1   --   8.46669284E+01  1.82580788E+00 -1.19667153E-01  1.80773271E+00
  12   12   12     H    1   --   4.11203684E+01  1.68828365E+00  5.12880225E-01  1.68737040E+00
  13   13   13     H    1   --   5.02373635E+01  1.80813707E+00  2.18549872E-01  1.78811926E+00
  14   14   14     H    1   --   7.63060813E+01  1.81634457E+00  1.17206861E-01  1.79376667E+00
  15   15   15     H    1   --   4.11157200E+01  1.68479304E+00 -1.48477438E-01  1.68399088E+00
  16   16   16     H    1   --   5.04474585E+01  1.80482389E+00  1.98835435E-01  1.78530172E+00
  17   17   17     N    7   --   9.27784339E+01  8.94456581E+00 -1.18130733E-01  6.90796925E+00
  18   18   18     N    7   --   7.67344337E+01  8.80373781E+00 -4.91249687E-02  6.80981480E+00
  19   19   19     N    7   --   9.28958615E+01  8.93198674E+00  5.71214044E-01  6.91243252E+00
  20   20   20     N    7   --   7.54844065E+01  8.78963507E+00  2.72618265E-01  6.80175073E+00
  21   21   21     N    7   --   9.27622738E+01  8.92935776E+00  1.46850075E-01  6.89742126E+00
  22   22   22     N    7   --   7.54258003E+01  8.79644886E+00  6.73629185E-03  6.80044684E+00
  23   23   23     N    7   --   9.25523115E+01  8.92772122E+00  1.36983076E-01  6.89263101E+00
  24   24   24     N    7   --   7.59736641E+01  8.78494327E+00  2.30740339E-01  6.79941017E+00
  25   25   25     Mg   12  --   3.62636090E+01  1.03339638E+01 -9.32582979E-02  3.67147171E-01
  26   26   26     Mg   12  --   3.81108521E+01  1.03366755E+01  9.28036659E-01  3.82984146E-01
  27   27   27     Mg   12  --   3.63729486E+01  1.02090339E+01 -1.56827587E-01  3.66118302E-01
  28   28   28     Mg   12  --   3.82213783E+01  1.02379533E+01 -2.42603891E-01  3.83803261E-01
  29   29   29     Mg   12  --   3.64097216E+01  1.03218568E+01 -1.08757596E-01  3.65999655E-01
  30   30   30     Mg   12  --   3.81314991E+01  1.02852208E+01  2.43796457E-01  3.85238312E-01
  31   31   31     Mg   12  --   3.80888907E+01  1.02690009E+01 -2.94149698E-01  3.84452741E-01
  32   32   32     Mg   12  --   3.63201013E+01  1.02070812E+01 -1.61180158E-01  3.67045138E-01
  33   33   33     Ti   22  --   5.15252786E+01  1.97983275E+01 -2.43218639E-02  1.00746749E+01
  34   34   34     Ti   22  --   5.14871259E+01  1.96988002E+01  4.83901641E-02  1.00730492E+01
  35   35   35     Ti   22  --   5.08698203E+01  2.00873236E+01 -9.51409784E-02  1.00628906E+01
  36   36   36     Ti   22  --   6.04552280E+01  2.09777993E+01 -1.52333679E+00  1.04156259E+01
  37   37   37     Ti   22  --   5.07897261E+01  1.93893274E+01  5.14760962E-02  1.00605014E+01
  38   38   38     Ti   22  --   6.04739663E+01  2.00582818E+01  8.43420656E-02  1.04189379E+01
  39   39   39     Ti   22  --   5.99699117E+01  1.99521245E+01  1.46091481E-02  1.03919725E+01
  40   40   40     Ti   22  --   5.99857087E+01  2.03912677E+01 -8.42461938E-01  1.03952430E+01
------------------------------------------------------------------------------------------------
  Sum                            2.42970820E+03  3.41987400E+02 -5.04574160E-12  1.68000000E+02
```

critic2 took 6.8 s, reading the grids included, with 16 threads (Intel(R) Xeon(R) Processor).

The basins hold 168.000 of the cell's 168 valence electrons, and fill 360.05 of its 360.05 Å³. An atom's charge is the valence count that the calculation gives it, less the electrons N in its basin. Its radius is that of a sphere of the basin's volume.

The moments are sums of VASP's spin density in soft-edged spheres round the atoms, as large as can be without overlapping. They miss the spin between the spheres, so they can lie below VASP's projected moments.

| Site | Atoms | Fractional position | Valence | N | Charge (e) | Volume (Å³) | Radius (Å) | Moment in a sphere (μB) |
| --- | --- | --- | --- | --- | --- | --- | --- | --- |
| Mg1 | 1 | 0.546 0.273 0.819 | 2 | 0.367 | +1.633 | 5.37 | 1.09 | 0.00 |
| Mg2 | 1 | 0.157 0.579 0.736 | 2 | 0.383 | +1.617 | 5.65 | 1.10 | 0.00 |
| Mg3 | 1 | 0.046 0.523 0.570 | 2 | 0.366 | +1.634 | 5.39 | 1.09 | 0.00 |
| Mg4 | 1 | 0.657 0.828 0.485 | 2 | 0.384 | +1.616 | 5.66 | 1.11 | 0.00 |
| Mg5 | 1 | 0.546 0.773 0.319 | 2 | 0.366 | +1.634 | 5.40 | 1.09 | 0.00 |
| Mg6 | 1 | 0.157 0.078 0.235 | 2 | 0.385 | +1.615 | 5.65 | 1.10 | 0.00 |
| Mg7 | 1 | 0.042 0.021 0.063 | 2 | 0.385 | +1.615 | 5.64 | 1.10 | 0.00 |
| Mg8 | 1 | 0.653 0.327 0.980 | 2 | 0.367 | +1.633 | 5.38 | 1.09 | 0.00 |
| Ti1 | 1 | 0.248 0.624 0.873 | 12 | 10.075 | +1.925 | 7.64 | 1.22 | 0.00 |
| Ti2 | 1 | 0.951 0.975 0.926 | 12 | 10.073 | +1.927 | 7.63 | 1.22 | 0.00 |
| Ti3 | 1 | 0.749 0.875 0.624 | 12 | 10.063 | +1.937 | 7.54 | 1.22 | 0.00 |
| Ti4 | 1 | 0.451 0.225 0.676 | 12 | 10.416 | +1.584 | 8.96 | 1.29 | 0.00 |
| Ti5 | 1 | 0.249 0.124 0.373 | 12 | 10.060 | +1.940 | 7.53 | 1.22 | 0.00 |
| Ti6 | 1 | 0.950 0.475 0.426 | 12 | 10.419 | +1.581 | 8.96 | 1.29 | 0.00 |
| Ti7 | 1 | 0.749 0.374 0.123 | 12 | 10.392 | +1.608 | 8.89 | 1.28 | 0.00 |
| Ti8 | 1 | 0.450 0.725 0.175 | 12 | 10.395 | +1.605 | 8.89 | 1.29 | 0.00 |
| H1 | 1 | 0.001 0.001 0.002 | 1 | 1.809 | -0.809 | 12.47 | 1.44 | 0.00 |
| H2 | 1 | 0.835 0.918 0.753 | 1 | 1.795 | -0.795 | 11.21 | 1.39 | 0.00 |
| H3 | 1 | 0.198 0.599 0.797 | 1 | 1.809 | -0.809 | 12.49 | 1.44 | 0.00 |
| H4 | 1 | 0.795 0.897 0.692 | 1 | 1.680 | -0.680 | 6.07 | 1.13 | 0.00 |
| H5 | 1 | 0.478 0.239 0.717 | 1 | 1.782 | -0.782 | 7.51 | 1.21 | 0.00 |
| H6 | 1 | 0.335 0.167 0.502 | 1 | 1.794 | -0.794 | 11.47 | 1.40 | 0.00 |
| H7 | 1 | 0.698 0.849 0.548 | 1 | 1.808 | -0.808 | 12.66 | 1.45 | 0.00 |
| H8 | 1 | 0.294 0.147 0.442 | 1 | 1.683 | -0.683 | 6.07 | 1.13 | 0.00 |
| H9 | 1 | 0.977 0.489 0.466 | 1 | 1.784 | -0.784 | 7.48 | 1.21 | 0.00 |
| H10 | 1 | 0.835 0.417 0.253 | 1 | 1.793 | -0.793 | 11.52 | 1.40 | 0.00 |
| H11 | 1 | 0.198 0.099 0.298 | 1 | 1.808 | -0.808 | 12.55 | 1.44 | 0.00 |
| H12 | 1 | 0.795 0.397 0.192 | 1 | 1.687 | -0.687 | 6.09 | 1.13 | 0.00 |
| H13 | 1 | 0.477 0.739 0.216 | 1 | 1.788 | -0.788 | 7.44 | 1.21 | 0.00 |
| H14 | 1 | 0.364 0.682 0.046 | 1 | 1.794 | -0.794 | 11.31 | 1.39 | 0.00 |
| H15 | 1 | 0.404 0.702 0.106 | 1 | 1.684 | -0.684 | 6.09 | 1.13 | 0.00 |
| H16 | 1 | 0.721 0.361 0.082 | 1 | 1.785 | -0.785 | 7.48 | 1.21 | 0.00 |
| N1 | 1 | 0.301 0.650 0.951 | 5 | 6.908 | -1.908 | 13.75 | 1.49 | 0.00 |
| N2 | 1 | 0.600 0.300 0.899 | 5 | 6.810 | -1.810 | 11.37 | 1.39 | 0.00 |
| N3 | 1 | 0.898 0.949 0.847 | 5 | 6.912 | -1.912 | 13.77 | 1.49 | 0.00 |
| N4 | 1 | 0.100 0.550 0.649 | 5 | 6.802 | -1.802 | 11.19 | 1.39 | 0.00 |
| N5 | 1 | 0.399 0.199 0.598 | 5 | 6.897 | -1.897 | 13.75 | 1.49 | 0.00 |
| N6 | 1 | 0.599 0.800 0.399 | 5 | 6.800 | -1.800 | 11.18 | 1.39 | 0.00 |
| N7 | 1 | 0.898 0.449 0.348 | 5 | 6.893 | -1.893 | 13.71 | 1.48 | 0.00 |
| N8 | 1 | 0.099 0.050 0.149 | 5 | 6.799 | -1.799 | 11.26 | 1.39 | 0.00 |

For an error bar the charges were found again in r²SCAN with lighter settings: 500 eV, a 9×9×1 mesh, a grid of 48×48×640 points and no rVV10.

```
* Integrated atomic properties
# Integrable properties 1 to 4
# Id   cp   ncp   Name  Z   mult     Volume            Pop             Lap          electrons
  1    1    1      H    1   --   8.36884948E+01  1.82321298E+00  3.10599933E-01  1.80584258E+00
  2    2    2      H    1   --   7.53883036E+01  1.81575591E+00 -4.32158663E-01  1.79295970E+00
  3    3    3      H    1   --   8.39050484E+01  1.82343313E+00 -9.36300491E-01  1.80586194E+00
  4    4    4      H    1   --   4.10861386E+01  1.68412597E+00 -9.94952823E-02  1.68358828E+00
  5    5    5      H    1   --   5.05373427E+01  1.79745355E+00  6.98964545E-01  1.77851355E+00
  6    6    6      H    1   --   7.71417027E+01  1.81483786E+00 -4.52650675E-01  1.79210587E+00
  7    7    7      H    1   --   8.50207997E+01  1.82250450E+00  4.48650826E-01  1.80461286E+00
  8    8    8      H    1   --   4.10662612E+01  1.68705394E+00 -3.59269940E-01  1.68645102E+00
  9    9    9      H    1   --   5.04275236E+01  1.80229665E+00  2.11892842E-01  1.78299542E+00
  10   10   10     H    1   --   7.74781748E+01  1.81352537E+00 -3.56191810E-01  1.79143028E+00
  11   11   11     H    1   --   8.42193716E+01  1.82271877E+00  1.40934909E+00  1.80500987E+00
  12   12   12     H    1   --   4.13234648E+01  1.69331321E+00 -3.46782677E-01  1.69269756E+00
  13   13   13     H    1   --   5.01857639E+01  1.80748418E+00  2.49770543E-01  1.78762306E+00
  14   14   14     H    1   --   7.60956439E+01  1.81475926E+00 -1.25253899E+00  1.79245164E+00
  15   15   15     H    1   --   4.13097045E+01  1.68971675E+00 -2.34084670E-01  1.68918535E+00
  16   16   16     H    1   --   5.03809194E+01  1.80393993E+00  5.57697237E-01  1.78460287E+00
  17   17   17     N    7   --   9.28009560E+01  8.95396617E+00  6.64314247E-01  6.90777121E+00
  18   18   18     N    7   --   7.68114020E+01  8.78546993E+00 -1.46595511E-01  6.81078026E+00
  19   19   19     N    7   --   9.29407721E+01  8.94818599E+00  1.86040423E+00  6.91322388E+00
  20   20   20     N    7   --   7.56494683E+01  8.77745476E+00  3.73029868E+00  6.80546982E+00
  21   21   21     N    7   --   9.28241276E+01  8.90883364E+00 -4.35053782E+00  6.89848195E+00
  22   22   22     N    7   --   7.55779679E+01  8.79113467E+00  1.39617939E-01  6.80348773E+00
  23   23   23     N    7   --   9.25581777E+01  8.89664989E+00  1.25474603E-01  6.89170335E+00
  24   24   24     N    7   --   7.61953318E+01  8.77724036E+00 -8.46651592E-01  6.80469261E+00
  25   25   25     Mg   12  --   3.65402844E+01  1.05504096E+01 -6.95038600E-01  3.68181931E-01
  26   26   26     Mg   12  --   3.83656068E+01  1.04275924E+01 -4.60744975E-01  3.84222081E-01
  27   27   27     Mg   12  --   3.66633387E+01  1.02006539E+01 -1.99207641E-01  3.67528837E-01
  28   28   28     Mg   12  --   3.84875599E+01  1.01620671E+01 -1.07966578E-01  3.85002733E-01
  29   29   29     Mg   12  --   3.67080371E+01  1.04226182E+01 -1.71890726E+00  3.67450912E-01
  30   30   30     Mg   12  --   3.83843667E+01  1.02691046E+01 -5.10226271E-02  3.86558593E-01
  31   31   31     Mg   12  --   3.83417958E+01  1.02714144E+01  6.43374037E-01  3.85992979E-01
  32   32   32     Mg   12  --   3.66045003E+01  1.03333137E+01 -6.72783258E-01  3.68123028E-01
  33   33   33     Ti   22  --   5.15389127E+01  1.95427457E+01 -1.85257219E-01  1.00750212E+01
  34   34   34     Ti   22  --   5.14906636E+01  1.96363580E+01 -2.32169552E-01  1.00727597E+01
  35   35   35     Ti   22  --   5.08712252E+01  2.64595529E+01  5.16430052E-01  1.00625160E+01
  36   36   36     Ti   22  --   6.03646740E+01  1.97374696E+01  2.85206694E-01  1.04133424E+01
  37   37   37     Ti   22  --   5.08020588E+01  2.16956782E+01 -9.49398099E-02  1.00604310E+01
  38   38   38     Ti   22  --   6.03337888E+01  1.98674115E+01  6.14348168E-01  1.04148789E+01
  39   39   39     Ti   22  --   5.97948440E+01  2.02128196E+01  8.72535707E-01  1.03866905E+01
  40   40   40     Ti   22  --   5.98036776E+01  2.00101737E+01  8.92366272E-01  1.03897544E+01
------------------------------------------------------------------------------------------------
  Sum                            2.42970820E+03  3.49154450E+02  2.52764476E-12  1.67999998E+02
```

critic2 took 3.3 s, reading the grids included, with 16 threads (Intel(R) Xeon(R) Processor).

The error bar is the size of the change in each element's mean. It covers the settings, but neither the functional nor the choice of how to divide space.

| Element | First run (e) | Lighter settings (e) | ± |
| --- | --- | --- | --- |
| Mg | +1.625 | +1.623 | 0.001 |
| Ti | +1.763 | +1.766 | 0.002 |
| H | -0.768 | -0.767 | 0.000 |
| N | -1.853 | -1.854 | 0.002 |

Hirshfeld's rule divides space otherwise. It shares the density at each point among the atoms in proportion to their free, neutral densities, and usually gives smaller charges. Here it was applied to the smooth valence density of the first run.

```
* Integrated atomic properties
# Integrable properties 1 to 4
# Id   cp   ncp   Name  Z   mult     Volume            Pop             Lap          electrons
  1    1    1      H    1   --   3.87209258E+01  1.15035699E+00 -2.89597001E-01  1.11880024E+00
  2    2    2      H    1   --   3.62977740E+01  1.14813197E+00 -2.01352485E-01  1.10720321E+00
  3    3    3      H    1   --   3.87763912E+01  1.15018233E+00 -2.96770383E-01  1.11927856E+00
  4    4    4      H    1   --   2.25599895E+01  1.11587866E+00  1.80695362E-01  1.10985280E+00
  5    5    5      H    1   --   2.53092143E+01  1.13102441E+00 -9.99798009E-03  1.09588936E+00
  6    6    6      H    1   --   3.70294812E+01  1.14792387E+00 -2.10016874E-01  1.10783348E+00
  7    7    7      H    1   --   3.93528769E+01  1.15125937E+00 -2.92898335E-01  1.12024308E+00
  8    8    8      H    1   --   2.24994445E+01  1.11591180E+00  1.75934262E-01  1.10986242E+00
  9    9    9      H    1   --   2.52356563E+01  1.13179057E+00 -6.76827886E-03  1.09605559E+00
  10   10   10     H    1   --   3.71885756E+01  1.14752396E+00 -2.17544376E-01  1.10829565E+00
  11   11   11     H    1   --   3.90071287E+01  1.15121748E+00 -2.84185550E-01  1.11913691E+00
  12   12   12     H    1   --   2.25189477E+01  1.11528647E+00  1.69523042E-01  1.10892334E+00
  13   13   13     H    1   --   2.51283658E+01  1.13320978E+00 -2.46778721E-04  1.09668353E+00
  14   14   14     H    1   --   3.65773259E+01  1.14780814E+00 -2.07718046E-01  1.10752295E+00
  15   15   15     H    1   --   2.25809333E+01  1.11534687E+00  1.66605499E-01  1.10918153E+00
  16   16   16     H    1   --   2.52211840E+01  1.13231832E+00 -7.03523866E-03  1.09659397E+00
  17   17   17     N    7   --   5.05817973E+01  7.38828647E+00 -2.28437737E+00  5.34768941E+00
  18   18   18     N    7   --   4.53617962E+01  7.32484229E+00 -2.13867764E+00  5.33757555E+00
  19   19   19     N    7   --   5.05791274E+01  7.37174740E+00 -2.28224168E+00  5.34791025E+00
  20   20   20     N    7   --   4.48365317E+01  7.30761695E+00 -2.09210987E+00  5.32663464E+00
  21   21   21     N    7   --   5.06622992E+01  7.38194896E+00 -2.28515939E+00  5.34559243E+00
  22   22   22     N    7   --   4.48292573E+01  7.31573101E+00 -2.10442988E+00  5.32665565E+00
  23   23   23     N    7   --   5.06312425E+01  7.38464796E+00 -2.28851938E+00  5.34563390E+00
  24   24   24     N    7   --   4.50437761E+01  7.29598192E+00 -2.09797866E+00  5.31751441E+00
  25   25   25     Mg   12  --   9.94517318E+01  1.16978111E+01  1.26298840E+00  1.78157407E+00
  26   26   26     Mg   12  --   1.05670977E+02  1.16578423E+01  3.46133168E-01  1.75962318E+00
  27   27   27     Mg   12  --   1.00510096E+02  1.15712972E+01  1.26621933E+00  1.77849123E+00
  28   28   28     Mg   12  --   1.06425775E+02  1.15587056E+01  3.42646393E-01  1.76022369E+00
  29   29   29     Mg   12  --   1.00460865E+02  1.16824711E+01  1.25657647E+00  1.77683792E+00
  30   30   30     Mg   12  --   1.05980650E+02  1.16093205E+01  3.38825056E-01  1.76547081E+00
  31   31   31     Mg   12  --   1.05594670E+02  1.15924653E+01  3.38722020E-01  1.76373101E+00
  32   32   32     Mg   12  --   9.97029657E+01  1.15697000E+01  1.25662565E+00  1.78029482E+00
  33   33   33     Ti   22  --   8.74879695E+01  2.13673825E+01  2.34322921E+00  1.16068754E+01
  34   34   34     Ti   22  --   8.74856488E+01  2.12689093E+01  2.34946232E+00  1.16064830E+01
  35   35   35     Ti   22  --   8.66101304E+01  2.16621859E+01  2.31911967E+00  1.16017003E+01
  36   36   36     Ti   22  --   9.54448882E+01  2.23343119E+01  7.74116441E-01  1.17528687E+01
  37   37   37     Ti   22  --   8.65502643E+01  2.09657193E+01  2.33273201E+00  1.16008704E+01
  38   38   38     Ti   22  --   9.52992595E+01  2.14121939E+01  7.91686655E-01  1.17531502E+01
  39   39   39     Ti   22  --   9.53273617E+01  2.13221208E+01  8.00081436E-01  1.17424079E+01
  40   40   40     Ti   22  --   9.51749021E+01  2.17589896E+01  7.85702826E-01  1.17428348E+01
------------------------------------------------------------------------------------------------
  Sum                            2.42970820E+03  3.41987400E+02  1.60508162E-10  1.68000000E+02
```

critic2 took 41.5 s, reading the grids included, with 16 threads (Intel(R) Xeon(R) Processor).

| Element | Valence | Mean N | Hirshfeld charge (e) | Bader charge (e) |
| --- | --- | --- | --- | --- |
| Mg | 2 | 1.771 | +0.229 | +1.625 |
| Ti | 12 | 11.676 | +0.324 | +1.763 |
| H | 1 | 1.108 | -0.108 | -0.768 |
| N | 5 | 5.337 | -0.337 | -1.853 |

The nominal charges are oxidation states that were assumed with the composition, and not calculated, so they need not be this structure's. Against them the mean Bader charges are Mg +1.62 for +2 (81%), Ti +1.76 for +3 (59%), H -0.77 for -1 (77%) and N -1.85 for -3 (62%).

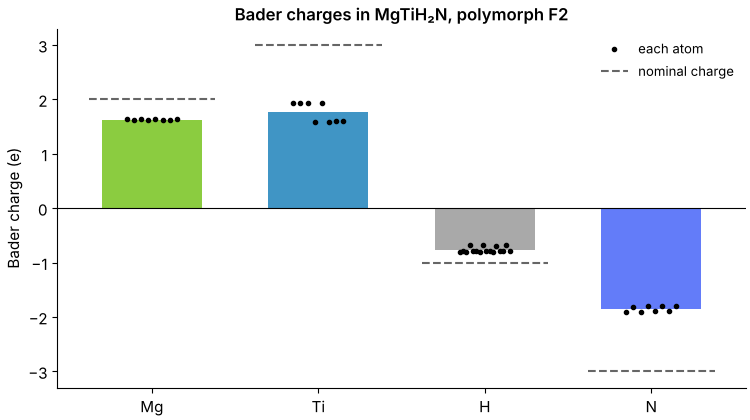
The Bader charge of each atom (dots) and each element's mean (bars), with the assumed nominal charges (dashed).

Neighbours are pairs with no third atom in the sphere that they span, and within 1.2 times either atom's nearest distance, with each distance scaled by the two covalent radii. A contact with under a fifth of the density of the densest one between the same elements is left out, as is one whose line dips twice. Along each pair's straight line the density of all electrons was interpolated, and its least value found. That lies close to the bond critical point of an unbent bond. It is low where closed shells touch, and higher where electrons are shared. Its place divides the distance into two radii.

| Pair | Distance (Å) | In the cell | Least density (e/Å³) | First radius (Å) | Second radius (Å) |
| --- | --- | --- | --- | --- | --- |
| Ti2–N1 | 2.093 | 3 | 0.577 | 1.03 | 1.07 |
| Ti1–N3 | 2.096 | 3 | 0.573 | 1.03 | 1.07 |
| Ti5–N7 | 2.096 | 3 | 0.578 | 1.03 | 1.07 |
| Ti3–N5 | 2.099 | 3 | 0.573 | 1.03 | 1.07 |
| Ti3–N4 | 2.101 | 3 | 0.533 | 1.05 | 1.05 |
| Ti5–N6 | 2.102 | 3 | 0.532 | 1.05 | 1.05 |
| Ti7–N8 | 2.116 | 3 | 0.516 | 1.04 | 1.08 |
| Ti8–N8 | 2.116 | 3 | 0.517 | 1.04 | 1.08 |
| Ti6–N6 | 2.125 | 3 | 0.507 | 1.04 | 1.08 |
| Ti1–N2 | 2.126 | 3 | 0.508 | 1.04 | 1.08 |
| Ti4–N4 | 2.126 | 3 | 0.506 | 1.04 | 1.08 |
| Ti2–N2 | 2.127 | 3 | 0.507 | 1.04 | 1.08 |
| Ti4–H5 | 1.853 | 1 | 0.404 | 1.09 | 0.76 |
| Ti6–H9 | 1.854 | 1 | 0.403 | 1.09 | 0.76 |
| Ti7–H16 | 1.858 | 1 | 0.399 | 1.10 | 0.76 |
| Ti8–H13 | 1.859 | 1 | 0.398 | 1.10 | 0.76 |
| Ti4–H4 | 1.891 | 3 | 0.386 | 1.12 | 0.78 |
| Ti6–H8 | 1.891 | 3 | 0.386 | 1.12 | 0.78 |
| Ti7–H15 | 1.897 | 3 | 0.384 | 1.12 | 0.78 |
| Ti8–H12 | 1.898 | 3 | 0.383 | 1.12 | 0.78 |
| Mg1–N3 | 2.163 | 3 | 0.258 | 0.91 | 1.25 |
| Mg3–N5 | 2.168 | 3 | 0.254 | 0.91 | 1.26 |
| Mg8–N1 | 2.168 | 3 | 0.254 | 0.91 | 1.26 |
| Mg5–N7 | 2.173 | 3 | 0.251 | 0.91 | 1.26 |
| Mg2–H2 | 1.905 | 3 | 0.224 | 0.93 | 0.97 |
| Mg7–H14 | 1.912 | 3 | 0.221 | 0.94 | 0.98 |
| Mg4–H6 | 1.913 | 3 | 0.221 | 0.94 | 0.98 |
| Mg6–H10 | 1.921 | 3 | 0.217 | 0.94 | 0.98 |
| Mg6–H13 | 1.939 | 3 | 0.198 | 0.95 | 0.99 |
| Mg4–H9 | 1.947 | 3 | 0.195 | 0.95 | 0.99 |
| Mg7–H16 | 1.947 | 3 | 0.195 | 0.95 | 0.99 |
| Mg2–H5 | 1.953 | 3 | 0.192 | 0.96 | 1.00 |
| Mg5–H11 | 1.999 | 3 | 0.185 | 0.98 | 1.02 |
| Mg8–H1 | 2.007 | 3 | 0.182 | 0.96 | 1.04 |
| Mg3–H7 | 2.010 | 3 | 0.181 | 0.96 | 1.05 |
| Mg1–H3 | 2.015 | 3 | 0.179 | 0.97 | 1.05 |
| Ti3–Ti4 | 2.961 | 3 | 0.196 | 1.45 | 1.51 |
| Ti5–Ti6 | 2.961 | 3 | 0.196 | 1.45 | 1.51 |
| Ti7–Ti8 | 2.967 | 3 | 0.192 | 1.48 | 1.48 |
| Ti1–Ti2 | 2.999 | 3 | 0.188 | 1.50 | 1.50 |
| Mg1–Ti1 | 3.004 | 3 | 0.136 | 1.08 | 1.92 |
| Mg8–Ti2 | 3.008 | 3 | 0.135 | 1.08 | 1.93 |
| Mg3–Ti3 | 3.016 | 3 | 0.135 | 1.09 | 1.93 |
| Mg5–Ti5 | 3.018 | 3 | 0.134 | 1.09 | 1.93 |

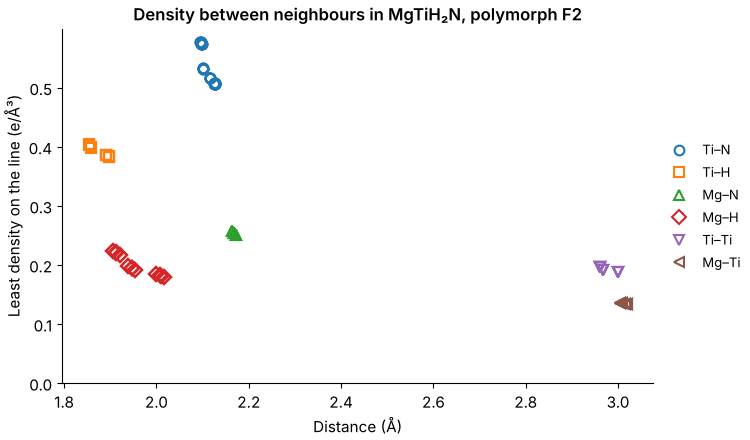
The least electron density on the straight line between each pair of neighbours, against their distance.

This is the density in e/Å³ along the densest contact of each pair of elements, against the share of the way from the first atom to the second.

| Share | Ti–N, 2.10 Å | Ti–H, 1.85 Å | Mg–N, 2.16 Å | Mg–H, 1.91 Å | Ti–Ti, 2.96 Å | Mg–Ti, 3.00 Å |
| --- | --- | --- | --- | --- | --- | --- |
| 0.15 | 12.2 | 15.7 | 14.7 | 20.2 | 7.78 | 4.76 |
| 0.20 | 8.61 | 9.77 | 5.62 | 8.95 | 3.63 | 1.21 |
| 0.25 | 5.4 | 7.06 | 2.1 | 3.77 | 1.43 | 0.361 |
| 0.30 | 2.97 | 4.42 | 0.823 | 1.59 | 0.586 | 0.169 |
| 0.35 | 1.59 | 2.55 | 0.389 | 0.708 | 0.306 | 0.137 |
| 0.40 | 0.912 | 1.44 | 0.266 | 0.366 | 0.223 | 0.14 |
| 0.45 | 0.637 | 0.837 | 0.27 | 0.247 | 0.2 | 0.15 |
| 0.50 | 0.578 | 0.546 | 0.338 | 0.224 | 0.196 | 0.161 |
| 0.55 | 0.646 | 0.428 | 0.458 | 0.247 | 0.203 | 0.174 |
| 0.60 | 0.819 | 0.405 | 0.645 | 0.297 | 0.232 | 0.201 |
| 0.65 | 1.11 | 0.44 | 0.939 | 0.369 | 0.323 | 0.279 |
| 0.70 | 1.55 | 0.523 | 1.38 | 0.47 | 0.618 | 0.53 |
| 0.75 | 2.16 | 0.66 | 1.99 | 0.615 | 1.49 | 1.31 |
| 0.80 | 2.92 | 0.863 | 2.79 | 0.822 | 3.71 | 3.41 |
| 0.85 | 3.94 | 1.15 | 3.8 | 1.11 | 7.91 | 7.53 |

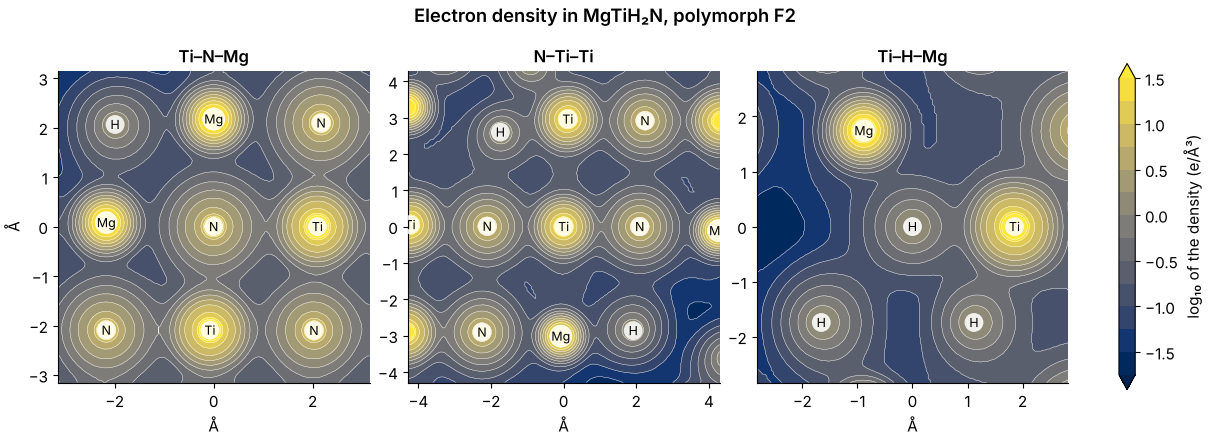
The density of all electrons in planes through Ti–N–Mg, N–Ti–Ti and Ti–H–Mg, with contours a quarter of a decade apart. Atoms within 0.35 Å of a plane are labelled.

The electron localisation function, ELF, is near 1 where electrons pair, 0.5 in a uniform gas, and near 0 between closed shells. It was found from the smooth valence orbitals, as the mean of the two spins', on a grid of 18×18×280 points, so it is only qualitative near a nucleus, and means nothing inside the cores. These are its values along the same lines.

| Share | Ti–N | Ti–H | Mg–N | Mg–H | Ti–Ti | Mg–Ti |
| --- | --- | --- | --- | --- | --- | --- |
| 0.25 | 0.82 | 0.82 | 0.05 | 0.06 | 0.57 | 0.03 |
| 0.30 | 0.75 | 0.81 | 0.14 | 0.20 | 0.22 | 0.06 |
| 0.35 | 0.55 | 0.70 | 0.30 | 0.44 | 0.09 | 0.10 |
| 0.40 | 0.29 | 0.52 | 0.47 | 0.69 | 0.09 | 0.12 |
| 0.45 | 0.18 | 0.32 | 0.61 | 0.84 | 0.14 | 0.13 |
| 0.50 | 0.26 | 0.17 | 0.71 | 0.92 | 0.17 | 0.13 |
| 0.55 | 0.47 | 0.13 | 0.77 | 0.96 | 0.14 | 0.11 |
| 0.60 | 0.70 | 0.26 | 0.81 | 0.98 | 0.10 | 0.08 |
| 0.65 | 0.81 | 0.54 | 0.83 | 0.99 | 0.11 | 0.08 |
| 0.70 | 0.83 | 0.80 | 0.84 | 1.00 | 0.26 | 0.18 |
| 0.75 | 0.80 | 0.94 | 0.81 | 1.00 | 0.59 | 0.52 |

| Pair | Mean ELF where the density is least |
| --- | --- |
| Ti–N | 0.20 |
| Ti–H | 0.23 |
| Mg–N | 0.53 |
| Mg–H | 0.82 |
| Ti–Ti | 0.16 |
| Mg–Ti | 0.10 |

Only the outer shell of Mg counts in this ELF, which raises it beside that element even where a bond is ionic. A high value there doesn't show covalent bonding.

Its maxima above 0.6 that lie over 0.45 Å from every nucleus mark bonding pairs, lone pairs, or the closed outer shell of an anion or a cation. One this close to a heavy atom can lie inside its core. In a void with almost no density the function is unreliable. Those over 0.5 Å beyond the nearest atom's covalent radius aren't listed. This is the highest beside each site.

| Nearest site | ELF | Fractional position | Distance (Å) | Next nearest | Its distance (Å) |
| --- | --- | --- | --- | --- | --- |
| N7 | 0.85 | 0.889 0.444 0.332 | 0.71 | Mg5 | 1.84 |
| N5 | 0.85 | 0.389 0.222 0.582 | 0.72 | Mg3 | 1.77 |
| N3 | 0.84 | 0.944 0.000 0.832 | 0.70 | Mg1 | 1.71 |
| N1 | 0.84 | 0.333 0.556 0.964 | 0.68 | Mg8 | 1.59 |
| Ti6 | 0.83 | 0.111 0.556 0.432 | 0.51 | H9 | 1.60 |
| Ti7 | 0.83 | 0.667 0.222 0.129 | 0.48 | H15 | 1.68 |
| N4 | 0.83 | 0.111 0.500 0.636 | 0.64 | Ti3 | 1.72 |
| Ti2 | 0.83 | 0.111 0.056 0.921 | 0.48 | N2 | 1.66 |
| Ti4 | 0.83 | 0.611 0.278 0.682 | 0.50 | H4 | 1.56 |
| N6 | 0.83 | 0.500 0.778 0.386 | 0.65 | Ti5 | 1.66 |
| Ti1 | 0.83 | 0.333 0.556 0.879 | 0.48 | N2 | 1.65 |
| Ti5 | 0.83 | 0.333 0.056 0.379 | 0.47 | N6 | 1.63 |
| Ti8 | 0.83 | 0.611 0.778 0.182 | 0.52 | H12 | 1.56 |
| Ti3 | 0.83 | 0.833 0.056 0.625 | 0.48 | N4 | 1.69 |
| N2 | 0.83 | 0.500 0.278 0.886 | 0.67 | Ti1 | 1.67 |
| N8 | 0.82 | 0.944 0.111 0.143 | 0.64 | Ti7 | 1.50 |

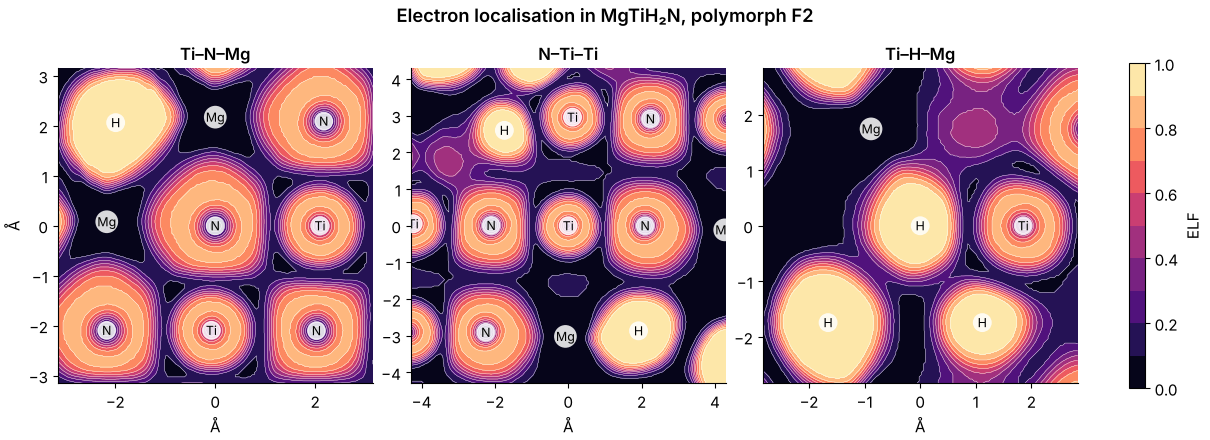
The electron localisation function of the valence electrons in planes through Ti–N–Mg, N–Ti–Ti and Ti–H–Mg. Atoms within 0.35 Å of a plane are labelled, and values inside their cores mean nothing. Any specks or ragged edges where the density is low are numerical noise.

VASP averages an electron's electrostatic energy in the smooth density over a small sphere round each nucleus. Between atoms of one element, a lower energy tends to bind the core electrons more tightly. It isn't a core level, which also feels exchange and correlation, and the true shape of the atom's own shells inside its sphere. So calculated core levels can split by more or less. These are VASP's values in eV, with the atoms in order of atomic number.

```
 average (electrostatic) potential at core
       1 -28.5431       2 -29.6161       3 -28.5622       4 -30.5828       5 -30.5602
       6 -29.6257       7 -28.6349       8 -30.6035       9 -30.6139      10 -29.4831
      11 -28.6516      12 -30.5187      13 -30.5254      14 -29.4872      15 -30.4917
      16 -30.4652      17-119.2936      18-120.4263      19-119.2994      20-120.7273
      21-119.4248      22-120.7224      23-119.4213      24-120.7115      25 -37.7589
      26 -38.9384      27 -37.8810      28 -38.9751      29 -37.8802      30 -38.8393
      31 -38.8101      32 -37.7418      33-103.5180      34-103.5188      35-103.7079
      36-102.9937      37-103.7104      38-102.9959      39-103.0283      40-103.0305
```

| Site | Energy at the core (eV) | Below the element's mean (eV) | Madelung potential of the Bader charges (V) | Of the nominal charges (V) |
| --- | --- | --- | --- | --- |
| Mg1 | -37.759 | -0.59 | -18.39 | -74.05 |
| Mg2 | -38.938 | +0.59 | -15.85 | -47.21 |
| Mg3 | -37.881 | -0.47 | -19.20 | -40.43 |
| Mg4 | -38.975 | +0.62 | -16.77 | -12.41 |
| Mg5 | -37.880 | -0.47 | -20.31 | -4.84 |
| Mg6 | -38.839 | +0.49 | -17.90 | +24.06 |
| Mg7 | -38.810 | +0.46 | -17.31 | +0.19 |
| Mg8 | -37.742 | -0.61 | -19.10 | -50.95 |
| Ti1 | -103.518 | +0.21 | -22.87 | -89.25 |
| Ti2 | -103.519 | +0.21 | -23.12 | -81.65 |
| Ti3 | -103.708 | +0.39 | -23.84 | -55.48 |
| Ti4 | -102.994 | -0.32 | -17.94 | -47.47 |
| Ti5 | -103.710 | +0.40 | -24.96 | -20.39 |
| Ti6 | -102.996 | -0.32 | -18.93 | -12.45 |
| Ti7 | -103.028 | -0.28 | -20.08 | +17.38 |
| Ti8 | -103.031 | -0.28 | -20.22 | +24.76 |
| H1 | -28.543 | -1.27 | +9.31 | -3.58 |
| H2 | -29.616 | -0.19 | +12.08 | -17.59 |
| H3 | -28.562 | -1.25 | +10.17 | -32.98 |
| H4 | -30.583 | +0.77 | +11.08 | +1.67 |
| H5 | -30.560 | +0.75 | +13.68 | -3.63 |
| H6 | -29.626 | -0.18 | +11.05 | +16.76 |
| H7 | -28.635 | -1.18 | +9.30 | +0.72 |
| H8 | -30.604 | +0.79 | +10.14 | +36.70 |
| H9 | -30.614 | +0.80 | +12.82 | +31.31 |
| H10 | -29.483 | -0.33 | +9.78 | +52.77 |
| H11 | -28.652 | -1.16 | +8.28 | +36.52 |
| H12 | -30.519 | +0.71 | +9.16 | +73.53 |
| H13 | -30.525 | +0.72 | +11.82 | +67.94 |
| H14 | -29.487 | -0.32 | +10.65 | +24.58 |
| H15 | -30.492 | +0.68 | +9.38 | +61.54 |
| H16 | -30.465 | +0.65 | +12.17 | +49.26 |
| N1 | -119.294 | -0.71 | +21.76 | -4.84 |
| N2 | -120.426 | +0.42 | +21.78 | -14.77 |
| N3 | -119.299 | -0.70 | +22.27 | -19.73 |
| N4 | -120.727 | +0.72 | +21.27 | +20.01 |
| N5 | -119.425 | -0.58 | +21.25 | +13.71 |
| N6 | -120.722 | +0.72 | +20.18 | +55.05 |
| N7 | -119.421 | -0.58 | +20.10 | +48.99 |
| N8 | -120.712 | +0.71 | +19.27 | +92.92 |

The Madelung potentials are Ewald sums over point charges at the other nuclei. A higher one binds electrons more tightly, but it leaves out the atom's own charge and the shapes of its neighbours, so it need not follow small shifts. Their energy, E = ½ Σ qV, is -12.30 eV per atom with the Bader charges and -27.18 with the nominal ones.

## Thermal expansion and heat capacity of polymorph F2

The phonons here are calculated in the learned interatomic potential that was used for the structure search.

A harmonic crystal doesn't expand. A real one does because its frequencies change with strain, so that straining it can lower the phonons' free energy at the cost of some elastic energy. Two routes are taken. The first expands to first order about the static structure, which gives every direction. The second finds the least of the free energy over several volumes, which also gives the bulk modulus against temperature, but it keeps the static shape of the cell at each volume. Neither includes the change of frequency that the phonons' own amplitudes bring.

Polymorph F2's values are those of ordering F2-1 (R3m, 40 atoms) alone. It stands for 100% of the weight at 300 K, which is its own and that of any other orderings that weren't calculated and are assigned to it. It is periodic, so disorder among the sites isn't included.

### Polymorph F2

The ordering (R3m, 40 atoms) was taken from DFT and relaxed again in the learned potential, since phonons need a structure at rest in the forces that are used. Its volume went from 9.001 to 9.009 Å³ per atom, a change of 0.1%, and the furthest that an atom moved within the cell was 0.034 Å. The conventional cell is then a = 3.014, b = 3.014 and c = 137.438 Å, with α = 90.0°, β = 90.0° and γ = 120.0°.

The force constants come from moving each of the 40 atoms of the primitive cell by ±0.02 Å along three axes, in a supercell of 760 atoms whose shortest repeat is 13.1 Å. On a mesh of 20×20×2 wave vectors, which avoids Γ, the frequencies reach 46.40 THz and average 20.04 THz. The lowest is 0.33 THz, so none on this mesh is imaginary.



The mesh's modes are spread as follows, per atom of the crystal. Each mode is divided among the elements by their shares of its kinetic energy.

| Frequency (THz) | All | H | N | Mg | Ti |
| --- | --- | --- | --- | --- | --- |
| 0.00 to 1.55 | 0.0045 | 0.0001 | 0.0007 | 0.0013 | 0.0025 |
| 1.55 to 3.09 | 0.0722 | 0.0016 | 0.0022 | 0.0597 | 0.0087 |
| 3.09 to 4.64 | 0.0743 | 0.0016 | 0.0037 | 0.0465 | 0.0225 |
| 4.64 to 6.19 | 0.1518 | 0.0019 | 0.0063 | 0.0541 | 0.0895 |
| 6.19 to 7.73 | 0.2688 | 0.0030 | 0.0072 | 0.1170 | 0.1415 |
| 7.73 to 9.28 | 0.2713 | 0.0026 | 0.0057 | 0.1241 | 0.1389 |
| 9.28 to 10.83 | 0.1892 | 0.0015 | 0.0035 | 0.0810 | 0.1032 |
| 10.83 to 12.37 | 0.1484 | 0.0010 | 0.0047 | 0.0893 | 0.0533 |
| 12.37 to 13.92 | 0.0518 | 0.0001 | 0.0292 | 0.0113 | 0.0111 |
| 13.92 to 15.47 | 0.1435 | 0.0019 | 0.1337 | 0.0029 | 0.0050 |
| 15.47 to 17.01 | 0.1970 | 0.0012 | 0.1864 | 0.0009 | 0.0085 |
| 17.01 to 18.56 | 0.1888 | 0.0029 | 0.1743 | 0.0021 | 0.0095 |
| 18.56 to 20.11 | 0.0385 | 0.0006 | 0.0354 | 0.0005 | 0.0021 |
| 24.75 to 26.29 | 0.0684 | 0.0668 | 0.0005 | 0.0009 | 0.0001 |
| 26.29 to 27.84 | 0.0893 | 0.0873 | 0.0007 | 0.0013 | 0.0001 |
| 27.84 to 29.39 | 0.1312 | 0.1274 | 0.0023 | 0.0010 | 0.0005 |
| 29.39 to 30.94 | 0.1763 | 0.1726 | 0.0015 | 0.0013 | 0.0009 |
| 30.94 to 32.48 | 0.0945 | 0.0918 | 0.0008 | 0.0016 | 0.0002 |
| 32.48 to 34.03 | 0.0613 | 0.0601 | 0.0006 | 0.0005 | 0.0001 |
| 34.03 to 35.58 | 0.0858 | 0.0848 | 0.0001 | 0.0007 | 0.0002 |
| 35.58 to 37.12 | 0.1525 | 0.1505 | 0.0001 | 0.0015 | 0.0005 |
| 37.12 to 38.67 | 0.0408 | 0.0404 | 0.0000 | 0.0002 | 0.0001 |
| 38.67 to 40.22 | 0.0766 | 0.0761 | 0.0002 | 0.0001 | 0.0002 |
| 40.22 to 41.76 | 0.1234 | 0.1226 | 0.0002 | 0.0001 | 0.0005 |
| 44.86 to 46.40 | 0.1000 | 0.0994 | 0.0000 | 0.0002 | 0.0004 |

#### Heat capacity and entropy

With x = hν/kT, a mode adds k·x²eˣ/(eˣ − 1)² to the heat capacity, k[x/(eˣ − 1) − ln(1 − e⁻ˣ)] to the entropy, and hν/2 + kT ln(1 − e⁻ˣ) to the free energy. These are averaged over the mesh, and given per atom. The mean square frequency is 559.56 THz², which corresponds to a Debye temperature of (h/k)·√(5⟨ν²⟩/3) = 1466 K.

| T (K) | Free energy (meV) | Energy (meV) | Entropy (k) | Cv (k) | Cv (J/(g K)) |
| --- | --- | --- | --- | --- | --- |
| 0 | 124.31 | 124.31 | 0.0000 | 0.0000 | 0.0000 |
| 30 | 124.30 | 124.34 | 0.0131 | 0.0376 | 0.0177 |
| 40 | 124.29 | 124.39 | 0.0286 | 0.0738 | 0.0348 |
| 50 | 124.25 | 124.47 | 0.0501 | 0.1227 | 0.0578 |
| 75 | 124.07 | 124.90 | 0.1297 | 0.2890 | 0.1362 |
| 100 | 123.67 | 125.73 | 0.2388 | 0.4789 | 0.2257 |
| 125 | 123.03 | 126.96 | 0.3656 | 0.6623 | 0.3122 |
| 150 | 122.09 | 128.57 | 0.5014 | 0.8298 | 0.3911 |
| 200 | 119.33 | 132.79 | 0.7809 | 1.1178 | 0.5269 |
| 250 | 115.37 | 138.14 | 1.0570 | 1.3595 | 0.6408 |
| 300 | 110.24 | 144.46 | 1.3238 | 1.5689 | 0.7395 |
| 350 | 103.98 | 151.62 | 1.5797 | 1.7519 | 0.8258 |
| 400 | 96.64 | 159.52 | 1.8243 | 1.9107 | 0.9007 |
| 450 | 88.27 | 168.06 | 2.0574 | 2.0475 | 0.9651 |
| 500 | 78.93 | 177.14 | 2.2794 | 2.1647 | 1.0204 |
| 600 | 57.48 | 196.63 | 2.6913 | 2.3498 | 1.1076 |
| 700 | 32.65 | 217.49 | 3.0642 | 2.4847 | 1.1712 |
| 800 | 4.77 | 239.35 | 3.4028 | 2.5844 | 1.2182 |
| 900 | −25.91 | 261.96 | 3.7117 | 2.6591 | 1.2534 |
| 1000 | −59.13 | 285.13 | 3.9950 | 2.7161 | 1.2803 |

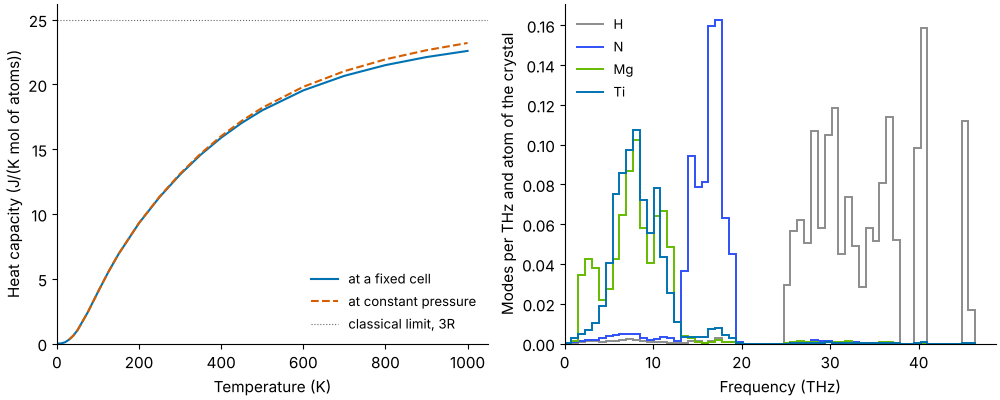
The lattice's heat capacity in F2 (left), and the density of the phonons from which it comes, divided among the elements by their shares of each mode's kinetic energy (right).

#### Stiffness

The cell was strained by ±0.6% in each of the six Voigt directions, with shears as engineering strains, and its atoms were relaxed each time. x, y and z are the Cartesian axes in which the conventional cell's unit vectors are a = (−0.500, −0.866, 0.000), b = (−0.500, 0.866, 0.000), c = (0.000, 0.000, −1.000). Stresses are in GPa, and positive in tension.

| Strain | xx | yy | zz | yz | xz | xy | Energy (meV/atom) | Largest shift (Å) |
| --- | --- | --- | --- | --- | --- | --- | --- | --- |
| +xx | 1.812 | 0.432 | 0.119 | 0.020 | 0.000 | 0.000 | 0.308 | 0.008 |
| −xx | −1.888 | −0.445 | −0.129 | −0.024 | 0.000 | 0.000 | 0.316 | 0.008 |
| +yy | 0.430 | 1.814 | 0.119 | −0.019 | 0.000 | 0.000 | 0.308 | 0.008 |
| −yy | −0.447 | −1.884 | −0.129 | 0.025 | 0.000 | 0.000 | 0.316 | 0.008 |
| +zz | 0.111 | 0.111 | 0.286 | 0.000 | 0.000 | 0.000 | 0.050 | 0.027 |
| −zz | −0.137 | −0.137 | −0.350 | 0.000 | 0.000 | 0.000 | 0.057 | 0.027 |
| +yz | 0.018 | −0.026 | −0.019 | 0.266 | 0.000 | 0.000 | 0.044 | 0.021 |
| −yz | −0.026 | 0.018 | −0.019 | −0.248 | 0.000 | 0.000 | 0.042 | 0.022 |
| +xz | −0.003 | −0.004 | −0.020 | −0.009 | 0.257 | 0.022 | 0.043 | 0.021 |
| −xz | −0.004 | −0.005 | −0.021 | −0.010 | −0.257 | −0.022 | 0.043 | 0.022 |
| +xy | −0.005 | −0.007 | −0.001 | −0.001 | 0.022 | 0.706 | 0.119 | 0.003 |
| −xy | −0.005 | −0.007 | −0.001 | −0.001 | −0.022 | −0.706 | 0.119 | 0.003 |

Each column of the stiffness is the difference between two such stresses over 0.012. So C₁₁ = (1.812 − (−1.888))/0.012 = 308.3 GPa. Making the matrix symmetric and giving it the relaxed structure's symmetry changes no entry by more than 0.2 GPa.

| C (GPa) | xx | yy | zz | yz | xz | xy |
| --- | --- | --- | --- | --- | --- | --- |
| xx | 308.2 | 73.1 | 20.7 | 3.7 | 0.0 | 0.0 |
| yy | 73.1 | 308.2 | 20.7 | −3.7 | 0.0 | 0.0 |
| zz | 20.7 | 20.7 | 53.0 | 0.0 | 0.0 | 0.0 |
| yz | 3.7 | −3.7 | 0.0 | 42.8 | 0.0 | 0.0 |
| xz | 0.0 | 0.0 | 0.0 | 0.0 | 42.8 | 3.7 |
| xy | 0.0 | 0.0 | 0.0 | 0.0 | 3.7 | 117.6 |

Its least eigenvalue is 42.7 GPa, so it resists every strain. Its inverse is the compliance S, and one over the sum of S's upper left nine entries is the static bulk modulus under even pressure, 47.8 GPa.

#### Grüneisen parameters

The force constants were calculated again in each of the twelve strained cells. A mode with eigenvector e and angular frequency ω then has γᵢ = −⟨e|∂D/∂εᵢ|e⟩/(2ω²) = −∂ln ω/∂εᵢ, where D is the dynamical matrix, and its volume parameter is the mean of γ along x, y and z. The optical modes at Γ are these. Each tensor is given the relaxed structure's symmetry, since a supercell can have less. Modes within 0.005 THz share their mean. No separate long-range electric term is added to the phonons, so the splitting of longitudinal from transverse optical modes is missing at Γ and rough near it.

| Mode | THz | Mostly | γ xx | γ yy | γ zz | γ volume |
| --- | --- | --- | --- | --- | --- | --- |
| 4 | 0.71 | Ti 55% | 2.73 | 2.73 | 12.26 | 5.90 |
| 5 | 0.72 | Ti 55% | 2.73 | 2.73 | 12.26 | 5.90 |
| 6 | 0.75 | Ti 58% | 2.89 | 2.89 | 12.28 | 6.02 |
| 7 | 0.76 | Ti 58% | 2.89 | 2.89 | 12.28 | 6.02 |
| 8 | 0.78 | Ti 54% | 6.73 | 6.73 | 15.21 | 9.56 |
| 9 | 0.83 | Ti 56% | 7.28 | 7.28 | 14.81 | 9.79 |
| 10 | 1.08 | Ti 59% | 3.14 | 3.14 | 12.99 | 6.42 |
| 11 | 1.08 | Ti 59% | 3.14 | 3.14 | 12.99 | 6.42 |
| 12 | 1.18 | Ti 56% | 6.94 | 6.94 | 14.63 | 9.51 |
| 13 | 3.44 | Mg 82% | 0.88 | 0.88 | 1.38 | 1.05 |
| 14 | 3.44 | Mg 82% | 0.88 | 0.88 | 1.38 | 1.05 |
| 15 | 3.60 | Mg 76% | 1.17 | 1.17 | 1.62 | 1.32 |
| 16 | 3.60 | Mg 76% | 1.15 | 1.15 | 1.55 | 1.28 |
| 17 | 3.70 | Mg 73% | 1.17 | 1.17 | 2.02 | 1.46 |
| 18 | 3.70 | Mg 73% | 1.17 | 1.17 | 2.02 | 1.46 |
| 19 | 3.97 | Mg 50% | 1.83 | 1.83 | 1.96 | 1.87 |
| 20 | 3.97 | Mg 50% | 1.83 | 1.83 | 1.96 | 1.87 |
| 21 | 4.71 | Mg 77% | 0.94 | 0.94 | 0.85 | 0.91 |
| 22 | 4.71 | Mg 81% | 0.94 | 0.94 | 0.85 | 0.91 |
| 23 | 4.72 | Mg 70% | 0.94 | 0.94 | 0.85 | 0.91 |
| 24 | 5.05 | Mg 85% | 0.37 | 0.37 | 0.88 | 0.54 |
| 25 | 5.23 | Mg 83% | 0.47 | 0.47 | 1.41 | 0.78 |
| 26 | 5.48 | Mg 63% | 1.08 | 1.08 | 0.89 | 1.02 |
| 27 | 5.48 | Mg 63% | 1.08 | 1.08 | 0.89 | 1.02 |
| 28 | 5.55 | Mg 64% | 1.09 | 1.09 | 1.25 | 1.14 |
| 29 | 5.56 | Mg 64% | 1.13 | 1.13 | 1.19 | 1.15 |
| 30 | 5.96 | Ti 56% | 2.06 | 2.06 | 1.11 | 1.75 |
| 31 | 5.96 | Ti 56% | 2.06 | 2.06 | 1.11 | 1.75 |
| 32 | 6.03 | Mg 64% | 1.47 | 1.47 | 1.29 | 1.41 |
| 33 | 6.03 | Mg 65% | 1.47 | 1.47 | 1.29 | 1.41 |
| 34 | 6.11 | Mg 67% | 0.35 | 0.35 | 0.74 | 0.48 |
| 35 | 6.30 | Ti 78% | 1.39 | 1.39 | 0.84 | 1.20 |
| 36 | 6.30 | Ti 78% | 1.39 | 1.39 | 0.84 | 1.20 |
| 37 | 6.35 | Ti 78% | 1.33 | 1.33 | 0.91 | 1.19 |
| 38 | 6.36 | Ti 78% | 1.33 | 1.33 | 0.91 | 1.19 |
| 39 | 6.81 | Ti 87% | 0.37 | 0.37 | 0.52 | 0.42 |
| 40 | 6.81 | Ti 87% | 0.37 | 0.37 | 0.52 | 0.42 |
| 41 | 6.86 | Mg 59% | 0.84 | 0.84 | 1.28 | 0.98 |
| 42 | 8.52 | Ti 50% | 0.51 | 0.51 | 0.45 | 0.49 |
| 43 | 8.76 | Ti 53% | 0.51 | 0.51 | 0.80 | 0.61 |
| 44 | 9.08 | Ti 88% | 0.86 | 0.86 | 0.55 | 0.76 |
| 45 | 10.99 | Mg 67% | 0.78 | 0.78 | 0.69 | 0.75 |
| 46 | 12.38 | Ti 60% | 0.68 | 0.68 | 0.47 | 0.61 |
| 47 | 12.43 | Ti 60% | 0.67 | 0.67 | 0.56 | 0.63 |
| 48 | 13.04 | Ti 63% | 0.75 | 0.75 | 0.41 | 0.64 |
| 49 | 13.26 | N 85% | 1.63 | 1.63 | 0.56 | 1.28 |
| 50 | 13.26 | N 85% | 1.63 | 1.63 | 0.56 | 1.28 |
| 51 | 13.35 | N 85% | 1.56 | 1.56 | 0.64 | 1.25 |
| 52 | 13.35 | N 85% | 1.56 | 1.56 | 0.64 | 1.25 |
| 53 | 13.41 | N 88% | 1.66 | 1.66 | 0.54 | 1.29 |
| 54 | 13.41 | N 88% | 1.66 | 1.66 | 0.54 | 1.29 |
| 55 | 13.63 | N 80% | 1.88 | 1.88 | 0.65 | 1.47 |
| 56 | 13.63 | N 80% | 1.88 | 1.88 | 0.65 | 1.47 |
| 57 | 16.09 | N 93% | 1.53 | 1.53 | 0.39 | 1.15 |
| 58 | 16.09 | N 93% | 1.53 | 1.53 | 0.39 | 1.15 |
| 59 | 16.17 | N 86% | 1.08 | 1.08 | 0.44 | 0.87 |
| 60 | 16.17 | N 86% | 1.08 | 1.08 | 0.44 | 0.87 |
| 61 | 16.88 | N 90% | 1.43 | 1.43 | 0.32 | 1.06 |
| 62 | 16.88 | N 90% | 1.43 | 1.43 | 0.32 | 1.06 |
| 63 | 16.93 | N 90% | 1.41 | 1.41 | 0.34 | 1.05 |
| 64 | 16.93 | N 90% | 1.41 | 1.41 | 0.34 | 1.05 |
| 65 | 18.48 | N 84% | 1.00 | 1.00 | 0.02 | 0.68 |
| 66 | 18.92 | N 86% | 1.16 | 1.16 | 0.06 | 0.79 |
| 67 | 18.97 | N 88% | 0.95 | 0.95 | 0.05 | 0.65 |
| 68 | 18.99 | N 88% | 0.97 | 0.97 | 0.09 | 0.68 |
| 69 | 19.28 | N 75% | 1.20 | 1.20 | −0.42 | 0.66 |
| 70 | 19.39 | N 77% | 1.04 | 1.04 | −0.54 | 0.51 |
| 71 | 19.76 | N 76% | 1.13 | 1.13 | −0.44 | 0.61 |
| 72 | 19.80 | N 78% | 1.04 | 1.04 | −0.33 | 0.58 |
| 73 | 25.64 | H 97% | 1.37 | 1.37 | 0.46 | 1.07 |
| 74 | 25.65 | H 97% | 1.37 | 1.37 | 0.49 | 1.08 |
| 75 | 25.91 | H 97% | 1.54 | 1.54 | 0.50 | 1.20 |
| 76 | 25.91 | H 97% | 1.54 | 1.54 | 0.50 | 1.20 |
| 77 | 25.92 | H 97% | 1.54 | 1.54 | 0.50 | 1.20 |
| 78 | 25.92 | H 97% | 1.47 | 1.47 | 0.53 | 1.16 |
| 79 | 26.13 | H 97% | 1.46 | 1.46 | 0.49 | 1.14 |
| 80 | 26.13 | H 97% | 1.46 | 1.46 | 0.49 | 1.14 |
| 81 | 27.59 | H 89% | 0.82 | 0.82 | −0.52 | 0.37 |
| 82 | 28.01 | H 90% | 0.84 | 0.84 | −0.38 | 0.43 |
| 83 | 28.28 | H 92% | 0.81 | 0.81 | −0.35 | 0.43 |
| 84 | 28.46 | H 92% | 0.80 | 0.80 | −0.40 | 0.40 |
| 85 | 31.53 | H 95% | 1.25 | 1.25 | 1.22 | 1.24 |
| 86 | 31.53 | H 95% | 1.25 | 1.25 | 1.22 | 1.24 |
| 87 | 31.59 | H 95% | 1.24 | 1.24 | 1.02 | 1.17 |
| 88 | 31.59 | H 95% | 1.24 | 1.24 | 1.05 | 1.17 |
| 89 | 31.64 | H 95% | 1.23 | 1.23 | 0.98 | 1.15 |
| 90 | 31.65 | H 95% | 1.22 | 1.22 | 0.96 | 1.13 |
| 91 | 31.76 | H 98% | 0.79 | 0.79 | 0.38 | 0.66 |
| 92 | 31.84 | H 95% | 1.24 | 1.24 | 1.04 | 1.17 |
| 93 | 31.85 | H 95% | 1.22 | 1.22 | 1.04 | 1.16 |
| 94 | 31.86 | H 98% | 0.85 | 0.85 | 0.25 | 0.65 |
| 95 | 32.42 | H 99% | 0.39 | 0.39 | 0.29 | 0.36 |
| 96 | 32.90 | H 98% | 0.31 | 0.31 | 0.10 | 0.24 |
| 97 | 33.45 | H 97% | 0.78 | 0.78 | 0.97 | 0.84 |
| 98 | 33.47 | H 97% | 0.81 | 0.81 | 1.01 | 0.88 |
| 99 | 33.49 | H 97% | 0.80 | 0.80 | 0.98 | 0.86 |
| 100 | 33.55 | H 97% | 0.82 | 0.82 | 0.97 | 0.87 |
| 101 | 35.38 | H 100% | 0.90 | 0.90 | 0.54 | 0.78 |
| 102 | 35.38 | H 100% | 0.90 | 0.90 | 0.55 | 0.79 |
| 103 | 35.43 | H 100% | 0.89 | 0.89 | 0.54 | 0.77 |
| 104 | 35.44 | H 100% | 0.89 | 0.89 | 0.54 | 0.77 |
| 105 | 35.64 | H 100% | 0.89 | 0.89 | 0.35 | 0.71 |
| 106 | 35.65 | H 100% | 0.89 | 0.89 | 0.33 | 0.70 |
| 107 | 35.68 | H 100% | 0.87 | 0.87 | 0.57 | 0.77 |
| 108 | 35.69 | H 100% | 0.87 | 0.87 | 0.57 | 0.77 |
| 109 | 39.63 | H 99% | 1.20 | 1.20 | −0.08 | 0.77 |
| 110 | 39.64 | H 99% | 1.24 | 1.24 | −0.06 | 0.80 |
| 111 | 39.85 | H 99% | 1.15 | 1.15 | −0.02 | 0.76 |
| 112 | 39.87 | H 99% | 1.15 | 1.15 | −0.03 | 0.76 |
| 113 | 40.52 | H 99% | 1.14 | 1.14 | −0.08 | 0.73 |
| 114 | 40.54 | H 99% | 1.09 | 1.09 | −0.08 | 0.70 |
| 115 | 40.61 | H 99% | 1.12 | 1.12 | 0.02 | 0.76 |
| 116 | 40.62 | H 99% | 1.11 | 1.11 | −0.04 | 0.73 |
| 117 | 45.89 | H 99% | 0.39 | 0.39 | 0.51 | 0.43 |
| 118 | 46.03 | H 99% | 0.38 | 0.38 | 0.49 | 0.41 |
| 119 | 46.29 | H 99% | 0.26 | 0.26 | 0.50 | 0.34 |
| 120 | 46.45 | H 99% | 0.32 | 0.32 | 0.51 | 0.38 |

Over the whole mesh, with the branches numbered by frequency at each wave vector:

| Branch | Range (THz) | Mean γ | Its standard deviation | Heat capacity at 300 K (k) | Mostly |
| --- | --- | --- | --- | --- | --- |
| 1 | 0.33 to 3.66 | −3.65 | 4.48 | 0.985 | Mg 86% |
| 2 | 0.61 to 3.73 | −3.48 | 4.10 | 0.984 | Mg 86% |
| 3 | 0.65 to 3.87 | −2.98 | 3.40 | 0.983 | Mg 86% |
| 4 | 0.80 to 4.01 | −3.24 | 3.59 | 0.981 | Mg 85% |
| 5 | 0.87 to 5.93 | 2.39 | 0.87 | 0.954 | Ti 79% |
| 6 | 0.93 to 6.26 | 1.71 | 0.43 | 0.941 | Ti 75% |
| 7 | 1.03 to 6.32 | 1.62 | 0.38 | 0.940 | Ti 74% |
| 8 | 1.08 to 6.56 | 1.77 | 0.56 | 0.936 | Ti 76% |
| 9 | 1.15 to 7.14 | 1.50 | 0.55 | 0.926 | Ti 68% |
| 10 | 1.21 to 7.28 | 1.44 | 0.52 | 0.923 | Ti 68% |
| 11 | 1.27 to 7.41 | 1.31 | 0.45 | 0.921 | Ti 56% |
| 12 | 1.37 to 7.43 | 1.30 | 0.41 | 0.918 | Ti 48% |
| 13 | 3.47 to 8.15 | 1.04 | 0.29 | 0.913 | Ti 49% |
| 14 | 3.57 to 8.29 | 1.05 | 0.19 | 0.910 | Mg 65% |
| 15 | 3.62 to 8.58 | 1.12 | 0.19 | 0.908 | Mg 63% |
| 16 | 3.71 to 8.64 | 1.15 | 0.34 | 0.906 | Mg 53% |
| 17 | 3.73 to 8.78 | 1.01 | 0.27 | 0.900 | Ti 56% |
| 18 | 3.82 to 8.80 | 0.98 | 0.19 | 0.896 | Ti 50% |
| 19 | 4.00 to 9.10 | 1.05 | 0.33 | 0.893 | Mg 52% |
| 20 | 4.07 to 9.12 | 1.00 | 0.22 | 0.891 | Mg 55% |
| 21 | 4.54 to 9.24 | 1.04 | 0.22 | 0.890 | Mg 58% |
| 22 | 4.73 to 9.28 | 1.05 | 0.30 | 0.887 | Mg 55% |
| 23 | 4.87 to 9.38 | 1.10 | 0.33 | 0.884 | Mg 56% |
| 24 | 4.95 to 9.57 | 0.96 | 0.16 | 0.881 | Mg 48% |
| 25 | 5.13 to 9.58 | 0.96 | 0.20 | 0.880 | Mg 49% |
| 26 | 5.49 to 9.65 | 1.01 | 0.23 | 0.876 | Mg 53% |
| 27 | 5.57 to 9.65 | 0.92 | 0.19 | 0.874 | Ti 51% |
| 28 | 5.60 to 9.89 | 0.90 | 0.21 | 0.873 | Ti 49% |
| 29 | 5.66 to 9.99 | 0.88 | 0.23 | 0.869 | Ti 51% |
| 30 | 5.86 to 10.00 | 0.75 | 0.24 | 0.866 | Ti 71% |
| 31 | 5.93 to 10.05 | 0.75 | 0.24 | 0.851 | Ti 72% |
| 32 | 6.05 to 10.20 | 0.74 | 0.23 | 0.851 | Ti 71% |
| 33 | 6.08 to 10.29 | 0.86 | 0.15 | 0.837 | Ti 84% |
| 34 | 6.11 to 10.38 | 1.13 | 0.22 | 0.831 | Ti 61% |
| 35 | 6.31 to 10.65 | 1.10 | 0.10 | 0.828 | Ti 71% |
| 36 | 6.33 to 10.68 | 1.07 | 0.12 | 0.825 | Ti 58% |
| 37 | 6.36 to 10.81 | 1.09 | 0.14 | 0.820 | Mg 58% |
| 38 | 6.39 to 11.34 | 1.10 | 0.09 | 0.813 | Mg 59% |
| 39 | 6.82 to 11.35 | 1.09 | 0.16 | 0.812 | Mg 59% |
| 40 | 6.84 to 11.63 | 0.95 | 0.17 | 0.807 | Ti 55% |
| 41 | 6.92 to 12.16 | 1.05 | 0.12 | 0.796 | Mg 88% |
| 42 | 8.43 to 12.17 | 0.92 | 0.10 | 0.790 | Mg 77% |
| 43 | 8.56 to 12.18 | 0.92 | 0.08 | 0.789 | Mg 77% |
| 44 | 9.04 to 12.21 | 0.84 | 0.11 | 0.781 | Mg 53% |
| 45 | 10.50 to 12.68 | 0.95 | 0.11 | 0.763 | Mg 60% |
| 46 | 10.73 to 12.93 | 0.89 | 0.08 | 0.752 | Mg 48% |
| 47 | 10.83 to 13.25 | 0.85 | 0.08 | 0.746 | Ti 56% |
| 48 | 10.87 to 13.26 | 0.87 | 0.09 | 0.744 | Ti 55% |
| 49 | 13.27 to 14.75 | 1.18 | 0.11 | 0.666 | N 94% |
| 50 | 13.32 to 14.80 | 1.21 | 0.08 | 0.660 | N 93% |
| 51 | 13.35 to 14.97 | 1.17 | 0.10 | 0.658 | N 93% |
| 52 | 13.40 to 14.97 | 1.23 | 0.15 | 0.655 | N 92% |
| 53 | 13.41 to 15.82 | 1.21 | 0.12 | 0.641 | N 92% |
| 54 | 13.42 to 15.91 | 1.16 | 0.14 | 0.634 | N 92% |
| 55 | 13.64 to 15.92 | 1.08 | 0.10 | 0.629 | N 92% |
| 56 | 13.66 to 15.98 | 1.08 | 0.08 | 0.627 | N 92% |
| 57 | 15.86 to 16.67 | 1.10 | 0.10 | 0.593 | N 95% |
| 58 | 15.96 to 16.68 | 1.05 | 0.12 | 0.586 | N 95% |
| 59 | 16.17 to 16.79 | 1.04 | 0.11 | 0.575 | N 94% |
| 60 | 16.18 to 16.93 | 1.02 | 0.10 | 0.568 | N 94% |
| 61 | 16.74 to 16.97 | 1.06 | 0.05 | 0.564 | N 94% |
| 62 | 16.77 to 17.01 | 1.06 | 0.04 | 0.563 | N 94% |
| 63 | 16.82 to 17.14 | 1.02 | 0.08 | 0.560 | N 94% |
| 64 | 16.93 to 17.32 | 1.03 | 0.05 | 0.552 | N 91% |
| 65 | 17.06 to 18.48 | 0.99 | 0.08 | 0.545 | N 90% |
| 66 | 17.21 to 18.90 | 0.97 | 0.10 | 0.540 | N 90% |
| 67 | 17.40 to 18.96 | 0.92 | 0.10 | 0.537 | N 93% |
| 68 | 17.42 to 18.98 | 0.92 | 0.10 | 0.535 | N 93% |
| 69 | 17.47 to 19.24 | 0.86 | 0.11 | 0.532 | N 92% |
| 70 | 17.60 to 19.40 | 0.73 | 0.07 | 0.506 | N 95% |
| 71 | 18.02 to 19.65 | 0.77 | 0.08 | 0.502 | N 93% |
| 72 | 18.04 to 19.74 | 0.77 | 0.07 | 0.501 | N 93% |
| 73 | 24.92 to 26.66 | 0.71 | 0.15 | 0.284 | H 98% |
| 74 | 25.29 to 26.78 | 0.69 | 0.20 | 0.280 | H 98% |
| 75 | 25.32 to 26.81 | 0.70 | 0.19 | 0.279 | H 98% |
| 76 | 25.50 to 26.95 | 0.69 | 0.18 | 0.274 | H 98% |
| 77 | 26.00 to 28.23 | 0.71 | 0.17 | 0.244 | H 98% |
| 78 | 26.01 to 28.26 | 0.77 | 0.17 | 0.241 | H 98% |
| 79 | 26.14 to 28.29 | 0.78 | 0.18 | 0.241 | H 98% |
| 80 | 26.22 to 28.46 | 0.72 | 0.18 | 0.236 | H 98% |
| 81 | 27.68 to 29.55 | 0.70 | 0.08 | 0.219 | H 96% |
| 82 | 28.03 to 29.62 | 0.72 | 0.08 | 0.217 | H 97% |
| 83 | 28.17 to 29.71 | 0.73 | 0.08 | 0.216 | H 97% |
| 84 | 28.41 to 29.79 | 0.70 | 0.08 | 0.214 | H 97% |
| 85 | 29.63 to 31.38 | 0.94 | 0.14 | 0.194 | H 98% |
| 86 | 29.65 to 31.51 | 0.92 | 0.13 | 0.193 | H 98% |
| 87 | 29.66 to 31.51 | 0.89 | 0.07 | 0.191 | H 98% |
| 88 | 29.69 to 31.52 | 0.91 | 0.09 | 0.190 | H 98% |
| 89 | 30.13 to 31.55 | 0.97 | 0.14 | 0.182 | H 98% |
| 90 | 30.22 to 31.58 | 0.96 | 0.14 | 0.180 | H 98% |
| 91 | 30.28 to 31.63 | 1.01 | 0.12 | 0.178 | H 98% |
| 92 | 30.32 to 31.84 | 0.96 | 0.14 | 0.177 | H 98% |
| 93 | 31.37 to 32.98 | 0.72 | 0.10 | 0.155 | H 98% |
| 94 | 31.48 to 33.16 | 0.76 | 0.09 | 0.153 | H 97% |
| 95 | 31.52 to 33.17 | 0.75 | 0.07 | 0.152 | H 98% |
| 96 | 31.59 to 33.36 | 0.70 | 0.07 | 0.150 | H 98% |
| 97 | 33.20 to 35.19 | 0.93 | 0.07 | 0.125 | H 99% |
| 98 | 33.40 to 35.30 | 0.95 | 0.08 | 0.123 | H 99% |
| 99 | 33.45 to 35.52 | 0.92 | 0.13 | 0.122 | H 99% |
| 100 | 33.53 to 35.59 | 0.91 | 0.13 | 0.122 | H 99% |
| 101 | 35.38 to 37.30 | 0.81 | 0.09 | 0.103 | H 99% |
| 102 | 35.40 to 37.35 | 0.80 | 0.08 | 0.102 | H 99% |
| 103 | 35.44 to 37.36 | 0.79 | 0.08 | 0.101 | H 99% |
| 104 | 35.46 to 37.48 | 0.82 | 0.07 | 0.100 | H 99% |
| 105 | 35.65 to 37.62 | 0.71 | 0.08 | 0.097 | H 99% |
| 106 | 35.67 to 37.71 | 0.70 | 0.10 | 0.097 | H 99% |
| 107 | 35.69 to 37.74 | 0.69 | 0.09 | 0.096 | H 99% |
| 108 | 35.70 to 37.84 | 0.72 | 0.13 | 0.095 | H 99% |
| 109 | 39.46 to 39.90 | 0.76 | 0.02 | 0.071 | H 99% |
| 110 | 39.64 to 40.11 | 0.76 | 0.02 | 0.069 | H 99% |
| 111 | 39.84 to 40.27 | 0.75 | 0.01 | 0.068 | H 99% |
| 112 | 39.87 to 40.36 | 0.74 | 0.03 | 0.066 | H 99% |
| 113 | 40.23 to 40.58 | 0.69 | 0.02 | 0.065 | H 99% |
| 114 | 40.33 to 40.66 | 0.70 | 0.03 | 0.065 | H 99% |
| 115 | 40.59 to 40.79 | 0.69 | 0.01 | 0.063 | H 99% |
| 116 | 40.62 to 40.87 | 0.69 | 0.01 | 0.063 | H 99% |
| 117 | 45.04 to 45.88 | 0.49 | 0.02 | 0.038 | H 99% |
| 118 | 45.17 to 46.05 | 0.46 | 0.05 | 0.037 | H 99% |
| 119 | 45.18 to 46.27 | 0.43 | 0.05 | 0.037 | H 99% |
| 120 | 45.39 to 46.40 | 0.41 | 0.02 | 0.036 | H 99% |

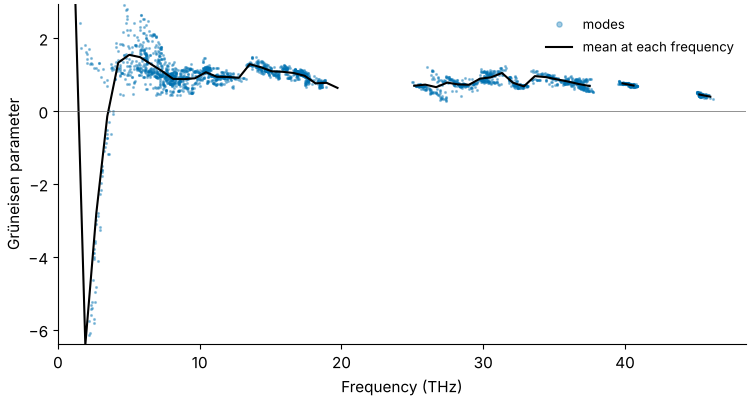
The volume Grüneisen parameters of 2,500 modes of F2 picked at random from the mesh, of which 24 lie outside the plot. A positive one softens as the crystal swells. Modes with a negative one hold 4.9% of the heat capacity at 300 K.

#### Expansion to first order

Warming at a fixed cell builds up a thermal pressure, positive in compression, whose slope with temperature is Σ c·γᵢ/V over the modes, where c is a mode's heat capacity. Letting the cell yield turns that into α = S·Σ c·γ/V. At 300 K, Cv = 1.5689 k per atom and V = 9.009 Å³ per atom, so Cv/V = 2.4045 MPa/K.

| Direction | γ, weighted by heat capacity | Thermal pressure's slope (MPa/K) | α (10⁻⁶/K) |
| --- | --- | --- | --- |
| xx | 1.101 | 2.648 | 6.93 |
| yy | 1.101 | 2.648 | 6.93 |
| zz | 0.125 | 0.300 | 0.24 |
| yz | 0.000 | 0.000 | 0.00 |
| xz | 0.000 | 0.000 | 0.00 |
| xy | 0.000 | 0.000 | 0.00 |

The first three add up to a volume coefficient of 14.1×10⁻⁶/K, and the shears are engineering strains. The tensor's principal values are 0.2, 6.9, 6.9×10⁻⁶/K. Zero-point motion alone swells the static cell by 1.89% in volume. The heat capacity at constant pressure adds T·V·α·C·α, which is 0.0072 k per atom at 300 K.

| T (K) | γ = αBV/Cv | α along a (10⁻⁶/K) | along b | along c | α volume | Volume over the static one (%) | Cp (J/(K mol of atoms)) |
| --- | --- | --- | --- | --- | --- | --- | --- |
| 30 | −2.955 | −0.25 | −0.25 | −3.05 | −3.56 | 1.892 | 0.312 |
| 40 | −2.145 | −0.28 | −0.28 | −4.51 | −5.07 | 1.888 | 0.614 |
| 50 | −1.419 | −0.16 | −0.16 | −5.25 | −5.58 | 1.882 | 1.021 |
| 75 | −0.454 | 0.54 | 0.54 | −5.30 | −4.21 | 1.870 | 2.404 |
| 100 | −0.098 | 1.47 | 1.47 | −4.45 | −1.51 | 1.862 | 3.983 |
| 125 | 0.059 | 2.40 | 2.40 | −3.54 | 1.26 | 1.862 | 5.509 |
| 150 | 0.142 | 3.25 | 3.25 | −2.73 | 3.78 | 1.868 | 6.906 |
| 200 | 0.222 | 4.73 | 4.73 | −1.49 | 7.96 | 1.898 | 9.312 |
| 250 | 0.259 | 5.93 | 5.93 | −0.56 | 11.30 | 1.947 | 11.339 |
| 300 | 0.280 | 6.93 | 6.93 | 0.24 | 14.10 | 2.010 | 13.105 |
| 350 | 0.294 | 7.77 | 7.77 | 0.97 | 16.52 | 2.087 | 14.655 |
| 400 | 0.304 | 8.48 | 8.48 | 1.65 | 18.60 | 2.175 | 16.008 |
| 450 | 0.311 | 9.07 | 9.07 | 2.25 | 20.39 | 2.273 | 17.182 |
| 500 | 0.316 | 9.56 | 9.56 | 2.80 | 21.92 | 2.378 | 18.194 |
| 600 | 0.323 | 10.33 | 10.33 | 3.69 | 24.35 | 2.610 | 19.814 |
| 700 | 0.328 | 10.87 | 10.87 | 4.38 | 26.12 | 2.863 | 21.020 |
| 800 | 0.331 | 11.26 | 11.26 | 4.90 | 27.42 | 3.131 | 21.933 |
| 900 | 0.333 | 11.55 | 11.55 | 5.30 | 28.41 | 3.411 | 22.638 |
| 1000 | 0.335 | 11.78 | 11.78 | 5.61 | 29.16 | 3.699 | 23.195 |

Under 30 K the mesh is too coarse for the few modes that count.

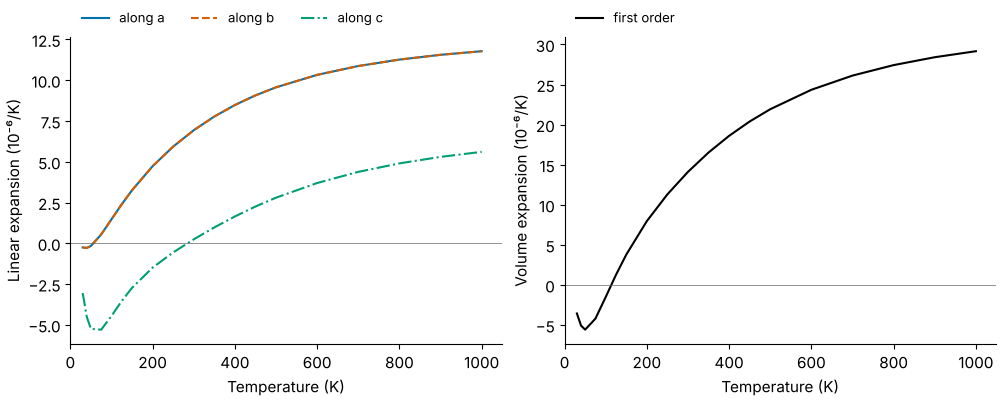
The coefficients of thermal expansion of F2, along the conventional cell's axes to first order (left) and of its volume (right).

#### The quasi-harmonic approximation over volume

At each of these volumes the cell's shape and the atoms were relaxed in the static potential, and the phonons were calculated again. Energies are in meV per atom, the static one being measured from the static minimum.

| Change (%) | Volume (Å³/atom) | Static energy | Static pressure (GPa) | Lowest mode (THz) | Mean (THz) | Phonons' free energy at 0 K | 300 K | 600 K | 900 K | In the fit |
| --- | --- | --- | --- | --- | --- | --- | --- | --- | --- | --- |
| −3.5 | 8.693 | 2.06 | 2.236 | 1.38i | 20.388 | 126.48 | 112.56 | 60.67 | −21.53 | no |
| −2.0 | 8.828 | 0.62 | 1.159 | 0.71i | 20.226 | 125.47 | 111.37 | 58.90 | −24.06 | no |
| −1.0 | 8.919 | 0.14 | 0.540 | 0.39 | 20.129 | 124.87 | 110.82 | 58.23 | −24.93 | no |
| 0.0 | 9.009 | 0.00 | 0.000 | 0.33 | 20.039 | 124.31 | 110.24 | 57.48 | −25.90 | no |
| 1.0 | 9.099 | 0.12 | −0.418 | 0.29 | 19.968 | 123.87 | 109.79 | 56.91 | −26.64 | no |
| 2.0 | 9.189 | 0.45 | −0.754 | 0.23 | 19.912 | 123.53 | 109.45 | 56.51 | −27.15 | no |
| 3.5 | 9.324 | 1.25 | −1.119 | 0.07 | 19.849 | 123.13 | 109.06 | 56.01 | −27.79 | no |
| 5.0 | 9.459 | 2.29 | −1.314 | 0.25i | 19.814 | 122.91 | 108.84 | 55.75 | −28.12 | no |
| 7.0 | 9.639 | 3.39 | −0.442 | 41.15i | 19.392 | 122.33 | 108.49 | 56.17 | −26.47 | no |
| 9.5 | 9.864 | 3.65 | −0.036 | 0.11 | 20.122 | 124.83 | 110.86 | 58.30 | −24.84 | no |

Modes that are imaginary or under 0.1 THz are left out of the sums, and take their entropy with them. So the fit uses the longest run of volumes round the static one in which a real lowest mode keeps a third of its frequency, the share that is left out changes by under 0.05%, the cell relaxed, and the results lie on smooth curves.

Fewer than five volumes remain, or the least free energy lies outside them even at 0 K, so this route gives no value.

#### Error bars

The first-order calculation was repeated with a supercell of 360 atoms, a mesh of 14×14×2 and strains of ±1.0%. Its lowest mode is 0.06i THz. At 300 K the two runs give the following.

| Run | α along a (10⁻⁶/K) | along b | along c | α volume | γ = αBV/Cv | Static B (GPa) | Cp (J/(K mol of atoms)) | Entropy (J/(K mol of atoms)) |
| --- | --- | --- | --- | --- | --- | --- | --- | --- |
| Main | 6.93 | 6.93 | 0.24 | 14.10 | 0.28 | 47.82 | 13.10 | 11.01 |
| Repeated | 6.83 | 6.83 | −1.56 | 12.11 | 0.24 | 48.07 | 13.10 | 10.99 |

| Value | Source | Arithmetic | Change |
| --- | --- | --- | --- |
| Volume expansion, first order (10⁻⁶/K) | supercell, mesh and strain | 12.11 − 14.10 | −1.99 |
| Grüneisen parameter, αBV/Cv | supercell, mesh and strain | 0.24 − 0.28 | −0.04 |
| Cp (J/(K mol of atoms)) | supercell, mesh and strain | 13.10 − 13.10 | 0.00 |
| Cp (J/(K mol of atoms)) | the expansion's bar | 2 × 1.99/14.10 × 0.06, which is Cp − Cv | 0.02 |
| Vibrational entropy (J/(K mol of atoms)) | supercell, mesh and strain | 10.99 − 11.01 | −0.02 |
| Static bulk modulus (GPa) | supercell, mesh and strain | 48.07 − 47.82 | 0.25 |

A value's bar is the root of the sum of the squares of its changes, and at least one in the last place that is printed.

### The polymorph's values

| At 300 K | Value | Error bar | The bar covers |
| --- | --- | --- | --- |
| Volume expansion, first order (10⁻⁶/K) | 14.1 | ±2.0 | supercell, mesh and strain |
| Grüneisen parameter, αBV/Cv | 0.28 | ±0.04 | supercell, mesh and strain |
| Cp (J/(K mol of atoms)) | 13.10 | ±0.02 | supercell, mesh and strain; the expansion's bar |
| Vibrational entropy (J/(K mol of atoms)) | 11.01 | ±0.02 | supercell, mesh and strain |
| Static bulk modulus (GPa) | 47.8 | ±0.2 | supercell, mesh and strain |
| Cp (J/(g K)) | 0.743 | ±0.001 | supercell, mesh and strain; the expansion's bar |
| Debye temperature of the hot limit, from the mean square frequency (K) | 1466 | not calculated | nothing |

The linear expansion of F2 at 300 K, to first order and in 10⁻⁶/K, is:

| Run | Along a | Along b | Along c | Least principal value | Middle | Greatest |
| --- | --- | --- | --- | --- | --- | --- |
| Main | 6.9 | 6.9 | 0.2 | 0.2 | 6.9 | 6.9 |
| Repeated with other settings | 6.8 | 6.8 | −1.6 | −1.6 | 6.8 | 6.8 |

As a test, six supercells were drawn from the harmonic phonons' own distribution of displacements, with zero-point motion. This is the rms force that the harmonic constants miss in them, as a share of the whole, at the first of 100, 300 and 600 K where it passes 40%. A large share need not shift an element's mean frequency much.

| T (K) | All atoms of F2 | H | N | Mg | Ti |
| --- | --- | --- | --- | --- | --- |
| 600 | 37% | 41% | 25% | 46% | 35% |

No bar covers anharmonicity beyond the quasi-harmonic level or the functional's error. For F2 the route over volume gave too little to compare with, so the expansion's bar lacks the two theories' difference, which may be its largest part. With the force constants interpolated between the supercell's own wave vectors, F2 has imaginary modes down to 0.13i THz, which are left out of any sum that meets them. At q = (0, 0, −3/2) in the conventional cell's reciprocal axes, interpolation gives 0.13i THz, and a supercell that holds that wave vector gives 0.38 THz. So that mode is an artefact of the interpolation. The potential has no spins, so magnetic order, its heat capacity and its coupling to the lattice are left out. For Mg in F2 46% of the rms force isn't harmonic at 600 K, so that element's motion is rough from there. No separate long-range electric term is added to the phonons, so the splitting of longitudinal from transverse optical modes is missing at Γ and rough near it. Values above room temperature assume that the phase survives. The electrons' heat capacity is left out.

## Local structure and the atoms' vibrations of polymorph F2

The phonons here are calculated in the learned interatomic potential that was used for the structure search.

Total scattering and X-ray absorption fine structure see distances between atoms, blurred by vibration. Neighbours tend to move together, so the blur is less than their separate motions would give. For two atoms joined by the unit vector d, the mean square relative displacement is σ² = d·U₁·d + d·U₂·d − 2⟨(d·u₁)(d·u₂)⟩, where U is an atom's own mean square displacement and the last term is summed over all the phonons with their phases.

Polymorph F2's values are those of ordering F2-1 (R3m, 40 atoms) alone. It stands for 100% of the weight at 300 K, which is its own and that of any other orderings that weren't calculated and are assigned to it. It is periodic, so disorder among the sites isn't included.

### Polymorph F2

The phonons are the learned potential's, from a supercell of 760 atoms and a mesh of 20×20×2 wave vectors. Distances are those of its static structure, with no thermal expansion.

#### Near contacts

Each row is a set of contacts that symmetry makes equal, in the first shell of its two elements. Two elements are listed if their shortest distance is within 1.25 times the larger of their nearest-neighbour distances. A shell ends at the widest gap in their distances that begins within 1.35 times the shortest. σ² is in Å². The last column is the share of the two atoms' separate motion at 300 K that their moving together removes.

| Pair | Length (Å) | In the primitive cell | σ² at 20 K | σ² at 100 K | σ² at 200 K | σ² at 300 K | σ² at 450 K | σ² at 600 K | Correlation |
| --- | --- | --- | --- | --- | --- | --- | --- | --- | --- |
| H–H | 2.065 | 3 | 0.0267 | 0.0271 | 0.0279 | 0.0289 | 0.0312 | 0.0343 | 21% |
| H–H | 2.067 | 3 | 0.0266 | 0.0270 | 0.0279 | 0.0289 | 0.0312 | 0.0343 | 21% |
| H–H | 2.074 | 3 | 0.0267 | 0.0271 | 0.0279 | 0.0290 | 0.0313 | 0.0344 | 20% |
| H–H | 2.075 | 3 | 0.0265 | 0.0268 | 0.0275 | 0.0285 | 0.0305 | 0.0334 | 19% |
| H–N | 2.607 | 3 | 0.0168 | 0.0169 | 0.0172 | 0.0179 | 0.0196 | 0.0219 | 18% |
| H–N | 2.608 | 3 | 0.0168 | 0.0170 | 0.0173 | 0.0180 | 0.0197 | 0.0220 | 18% |
| H–N | 2.613 | 3 | 0.0169 | 0.0170 | 0.0173 | 0.0180 | 0.0197 | 0.0220 | 16% |
| H–N | 2.613 | 3 | 0.0168 | 0.0169 | 0.0172 | 0.0178 | 0.0194 | 0.0217 | 16% |
| H–N | 2.871 | 3 | 0.0191 | 0.0192 | 0.0195 | 0.0202 | 0.0223 | 0.0253 | 18% |
| H–N | 2.872 | 3 | 0.0190 | 0.0190 | 0.0193 | 0.0200 | 0.0220 | 0.0249 | 19% |
| H–N | 2.874 | 3 | 0.0191 | 0.0193 | 0.0196 | 0.0204 | 0.0226 | 0.0256 | 18% |
| H–N | 2.874 | 3 | 0.0190 | 0.0191 | 0.0195 | 0.0202 | 0.0223 | 0.0253 | 18% |
| Mg–H | 1.911 | 3 | 0.0161 | 0.0162 | 0.0166 | 0.0173 | 0.0188 | 0.0210 | 46% |
| Mg–H | 1.912 | 3 | 0.0161 | 0.0163 | 0.0167 | 0.0173 | 0.0188 | 0.0210 | 46% |
| Mg–H | 1.915 | 3 | 0.0162 | 0.0164 | 0.0168 | 0.0174 | 0.0190 | 0.0212 | 46% |
| Mg–H | 1.919 | 3 | 0.0163 | 0.0164 | 0.0168 | 0.0175 | 0.0190 | 0.0213 | 42% |
| Mg–H | 1.940 | 3 | 0.0161 | 0.0162 | 0.0167 | 0.0176 | 0.0194 | 0.0218 | 42% |
| Mg–H | 1.945 | 3 | 0.0163 | 0.0165 | 0.0171 | 0.0179 | 0.0199 | 0.0225 | 46% |
| Mg–H | 1.947 | 3 | 0.0162 | 0.0164 | 0.0171 | 0.0180 | 0.0200 | 0.0226 | 46% |
| Mg–H | 1.947 | 3 | 0.0163 | 0.0165 | 0.0171 | 0.0180 | 0.0200 | 0.0226 | 46% |
| Mg–H | 1.995 | 3 | 0.0186 | 0.0187 | 0.0191 | 0.0200 | 0.0222 | 0.0253 | 20% |
| Mg–H | 1.999 | 3 | 0.0188 | 0.0189 | 0.0194 | 0.0203 | 0.0227 | 0.0259 | 19% |
| Mg–H | 2.000 | 3 | 0.0188 | 0.0189 | 0.0194 | 0.0203 | 0.0227 | 0.0259 | 19% |
| Mg–H | 2.004 | 3 | 0.0189 | 0.0191 | 0.0196 | 0.0206 | 0.0230 | 0.0264 | 18% |
| Ti–H | 1.854 | 1 | 0.0123 | 0.0124 | 0.0127 | 0.0130 | 0.0138 | 0.0149 | 32% |
| Ti–H | 1.856 | 1 | 0.0124 | 0.0125 | 0.0128 | 0.0132 | 0.0140 | 0.0152 | 33% |
| Ti–H | 1.857 | 1 | 0.0124 | 0.0124 | 0.0127 | 0.0130 | 0.0137 | 0.0148 | 30% |
| Ti–H | 1.860 | 1 | 0.0125 | 0.0126 | 0.0129 | 0.0133 | 0.0141 | 0.0153 | 33% |
| Ti–H | 1.885 | 3 | 0.0137 | 0.0138 | 0.0139 | 0.0142 | 0.0149 | 0.0161 | 23% |
| Ti–H | 1.885 | 3 | 0.0137 | 0.0137 | 0.0139 | 0.0141 | 0.0148 | 0.0160 | 23% |
| Ti–H | 1.893 | 3 | 0.0141 | 0.0141 | 0.0143 | 0.0146 | 0.0154 | 0.0168 | 23% |
| Ti–H | 1.893 | 3 | 0.0140 | 0.0141 | 0.0142 | 0.0145 | 0.0154 | 0.0167 | 23% |
| Mg–N | 2.168 | 3 | 0.0044 | 0.0045 | 0.0051 | 0.0062 | 0.0082 | 0.0104 | 35% |
| Mg–N | 2.171 | 3 | 0.0044 | 0.0045 | 0.0052 | 0.0063 | 0.0083 | 0.0105 | 34% |
| Mg–N | 2.173 | 3 | 0.0044 | 0.0045 | 0.0052 | 0.0063 | 0.0083 | 0.0104 | 35% |
| Mg–N | 2.177 | 3 | 0.0045 | 0.0046 | 0.0052 | 0.0063 | 0.0084 | 0.0106 | 36% |
| Ti–N | 2.090 | 3 | 0.0038 | 0.0040 | 0.0047 | 0.0059 | 0.0079 | 0.0101 | 26% |
| Ti–N | 2.091 | 3 | 0.0038 | 0.0039 | 0.0047 | 0.0059 | 0.0079 | 0.0100 | 26% |
| Ti–N | 2.091 | 3 | 0.0037 | 0.0038 | 0.0045 | 0.0055 | 0.0073 | 0.0093 | 31% |
| Ti–N | 2.093 | 3 | 0.0037 | 0.0038 | 0.0044 | 0.0055 | 0.0073 | 0.0092 | 30% |
| Ti–N | 2.101 | 3 | 0.0032 | 0.0033 | 0.0038 | 0.0045 | 0.0058 | 0.0073 | 40% |
| Ti–N | 2.102 | 3 | 0.0032 | 0.0033 | 0.0038 | 0.0045 | 0.0059 | 0.0074 | 40% |
| Ti–N | 2.112 | 3 | 0.0031 | 0.0032 | 0.0035 | 0.0041 | 0.0053 | 0.0066 | 46% |
| Ti–N | 2.113 | 3 | 0.0031 | 0.0032 | 0.0035 | 0.0041 | 0.0053 | 0.0066 | 46% |
| Ti–N | 2.126 | 3 | 0.0035 | 0.0036 | 0.0042 | 0.0051 | 0.0067 | 0.0085 | 34% |
| Ti–N | 2.126 | 3 | 0.0035 | 0.0036 | 0.0042 | 0.0051 | 0.0067 | 0.0085 | 34% |
| Ti–N | 2.127 | 3 | 0.0031 | 0.0031 | 0.0034 | 0.0040 | 0.0051 | 0.0063 | 43% |
| Ti–N | 2.128 | 3 | 0.0031 | 0.0031 | 0.0034 | 0.0040 | 0.0051 | 0.0063 | 43% |

Where a shell is narrow, a measurement sees its thermal σ² and the static variance of its lengths added together. By kind, and split at any gap of over 0.2 Å, these are:

| Pair | Contacts in the primitive cell | Mean length (Å) | Static variance (Å²) | Thermal σ² at 20 K (Å²) | At 300 K | Range of lengths (Å) | Range of σ² at 300 K |
| --- | --- | --- | --- | --- | --- | --- | --- |
| H–H | 12 | 2.070 | 0.0000 | 0.0266 | 0.0288 | 2.065 to 2.075 | 0.0285 to 0.0290 |
| H–N from 2.61 Å | 12 | 2.610 | 0.0000 | 0.0168 | 0.0179 | 2.607 to 2.613 | 0.0178 to 0.0180 |
| H–N from 2.87 Å | 12 | 2.873 | 0.0000 | 0.0191 | 0.0202 | 2.871 to 2.874 | 0.0200 to 0.0204 |
| Mg–H | 36 | 1.953 | 0.0013 | 0.0171 | 0.0185 | 1.911 to 2.004 | 0.0173 to 0.0206 |
| Ti–H | 16 | 1.881 | 0.0002 | 0.0135 | 0.0140 | 1.854 to 1.893 | 0.0130 to 0.0146 |
| Mg–N | 12 | 2.172 | 0.0000 | 0.0044 | 0.0063 | 2.168 to 2.177 | 0.0062 to 0.0063 |
| Ti–N | 36 | 2.108 | 0.0002 | 0.0034 | 0.0048 | 2.090 to 2.128 | 0.0040 to 0.0059 |

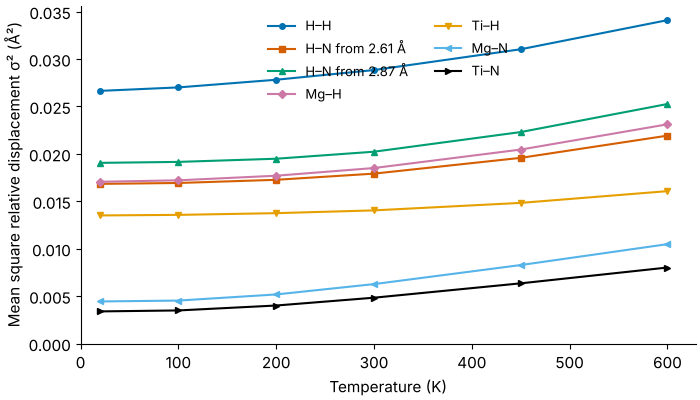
The mean σ² of each kind of near contact in F2. A stiff bond has a small value that rises slowly.

#### Pair distribution

Every pair within 13.5 Å adds a Gaussian of variance σ² at its distance. With ρᵢⱼ(r) the pairs of two elements per Å and per atom, each counted from both of its atoms, ρ the atoms per Å³ and w an element's weight, G(r) = Σ wᵢ·wⱼ·ρᵢⱼ(r)/(⟨w⟩²·r) − 4πr·ρ. Here ρ = 1/9.008. For X-rays w is taken as the atomic number. At 300 K, in 1/Å²:

| r (Å) | X-rays |
| --- | --- |
| 1.20 | −1.67 |
| 1.30 | −1.81 |
| 1.40 | −1.95 |
| 1.50 | −2.09 |
| 1.60 | −2.18 |
| 1.70 | −2.13 |
| 1.80 | −1.89 |
| 1.90 | −1.63 |
| 2.00 | 1.23 |
| 2.10 | 8.44 |
| 2.20 | 2.70 |
| 2.30 | −2.52 |
| 2.40 | −3.24 |
| 2.50 | −3.36 |
| 2.60 | −3.45 |
| 2.70 | −3.56 |
| 2.80 | −2.81 |
| 2.90 | 8.49 |
| 3.00 | 28.14 |
| 3.10 | 9.62 |
| 3.20 | −1.84 |
| 3.30 | −2.89 |
| 3.40 | −3.28 |
| 3.50 | −2.95 |
| 3.60 | 0.25 |
| 3.70 | 1.99 |
| 3.80 | −2.85 |
| 3.90 | −4.72 |
| 4.00 | −4.73 |
| 4.10 | −3.05 |
| 4.20 | 2.37 |
| 4.30 | 1.48 |
| 4.40 | −2.68 |
| 4.50 | −3.81 |
| 4.60 | −1.55 |
| 4.70 | 5.97 |
| 4.80 | 4.64 |
| 4.90 | −3.39 |
| 5.00 | −4.38 |
| 5.10 | 4.84 |
| 5.20 | 20.88 |
| 5.30 | 9.23 |
| 5.40 | −1.95 |
| 5.50 | −4.74 |
| 5.60 | −6.11 |
| 5.70 | −6.73 |
| 5.80 | −6.46 |
| 5.90 | −3.02 |
| 6.00 | 4.47 |
| 6.10 | 1.00 |
| 6.20 | −3.73 |
| 6.30 | 0.48 |
| 6.40 | 2.82 |
| 6.50 | −3.11 |
| 6.60 | −1.78 |
| 6.70 | 6.82 |
| 6.80 | 4.09 |
| 6.90 | −0.86 |
| 7.00 | 0.39 |
| 7.10 | −0.63 |
| 7.20 | −3.14 |
| 7.30 | −2.09 |
| 7.40 | −2.49 |
| 7.50 | −5.70 |
| 7.60 | −4.37 |
| 7.70 | −2.97 |
| 7.80 | −3.80 |
| 7.90 | 10.33 |
| 8.00 | 17.69 |

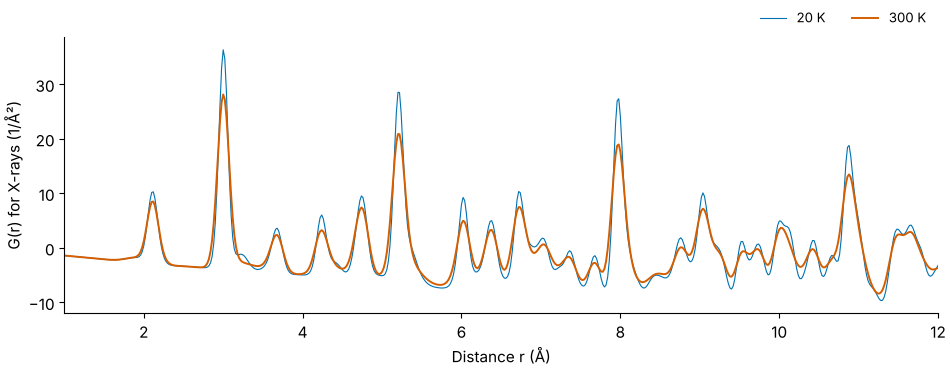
The reduced pair distribution function of F2 at 20 and 300 K, weighted for X-rays. The peaks' widths come from harmonic vibration alone, with no instrument's blur.

#### Kinetic energies and isotopes

An atom's kinetic energy K is half of its share of every mode's energy, and its mean force constant is its mass times its mean square angular frequency. K exceeds the classical 3kT/2 by an amount that, when hot, goes as the force constant over the mass, so among one element's sites the stiffest draws the heavy isotopes most. Modes too soft to count elsewhere are given their classical energy here. For a nominal isotope one unit heavier than the element's mean mass m, whether or not it has one, ln β = (K/kT − 3/2)/(m + 1), to first order in the mass. For the first site below at 300 K that is (92.824/25.852 − 1.5)/(1.01 + 1) = 1041.13×10⁻³. Between two phases at equilibrium the difference of their 1000 ln β is the vibrational part of the fractionation, per thousand. In the heaviest elements the nucleus's size matters more.

| Element | Atoms | Nearest neighbour (Å) | K at 20 K (meV) | K at 300 K | K at 600 K | Force constant (N/m) | 1000 ln β at 300 K | At 600 K |
| --- | --- | --- | --- | --- | --- | --- | --- | --- |
| H | 1 | 1.999 | 90.864 | 92.824 | 110.538 | 58 | 1041.13 | 317.68 |
| H | 1 | 1.911 | 102.202 | 103.697 | 118.747 | 74 | 1250.58 | 396.75 |
| H | 1 | 2.004 | 90.290 | 92.291 | 110.157 | 57 | 1030.86 | 314.01 |
| H | 1 | 1.885 | 113.913 | 114.895 | 127.378 | 91 | 1466.30 | 479.88 |
| H | 1 | 1.854 | 112.761 | 113.935 | 126.889 | 91 | 1447.81 | 475.17 |
| H | 1 | 1.919 | 101.159 | 102.681 | 117.959 | 72 | 1231.02 | 389.16 |
| H | 1 | 1.995 | 91.409 | 93.328 | 110.895 | 58 | 1050.85 | 321.11 |
| H | 1 | 1.885 | 114.148 | 115.116 | 127.546 | 92 | 1470.57 | 481.50 |
| H | 1 | 1.857 | 113.381 | 114.522 | 127.321 | 92 | 1459.13 | 479.33 |
| H | 1 | 1.912 | 101.945 | 103.454 | 118.566 | 74 | 1245.91 | 395.00 |
| H | 1 | 2.000 | 90.899 | 92.854 | 110.557 | 58 | 1041.71 | 317.87 |
| H | 1 | 1.893 | 112.879 | 113.855 | 126.497 | 89 | 1446.27 | 471.40 |
| H | 1 | 1.856 | 112.050 | 113.268 | 126.387 | 90 | 1434.97 | 470.34 |
| H | 1 | 1.915 | 101.684 | 103.197 | 118.362 | 73 | 1240.96 | 393.04 |
| H | 1 | 1.893 | 113.299 | 114.259 | 126.812 | 90 | 1454.05 | 474.43 |
| H | 1 | 1.860 | 112.144 | 113.354 | 126.440 | 90 | 1436.62 | 470.84 |
| N | 1 | 2.090 | 47.696 | 57.087 | 87.464 | 227 | 47.19 | 12.77 |
| N | 1 | 2.126 | 50.363 | 58.749 | 88.361 | 247 | 51.48 | 13.93 |
| N | 1 | 2.091 | 47.777 | 57.144 | 87.496 | 228 | 47.34 | 12.81 |
| N | 1 | 2.102 | 52.421 | 60.315 | 89.293 | 269 | 55.51 | 15.13 |
| N | 1 | 2.091 | 48.169 | 57.418 | 87.655 | 231 | 48.05 | 13.02 |
| N | 1 | 2.101 | 52.488 | 60.364 | 89.323 | 270 | 55.64 | 15.16 |
| N | 1 | 2.093 | 48.253 | 57.477 | 87.689 | 232 | 48.20 | 13.06 |
| N | 1 | 2.112 | 50.978 | 59.361 | 88.765 | 257 | 53.05 | 14.45 |
| Mg | 1 | 2.004 | 27.890 | 45.775 | 81.210 | 143 | 10.70 | 2.79 |
| Mg | 1 | 1.911 | 22.544 | 44.529 | 80.676 | 125 | 8.79 | 2.38 |
| Mg | 1 | 1.995 | 27.676 | 45.695 | 81.172 | 142 | 10.57 | 2.76 |
| Mg | 1 | 1.919 | 22.736 | 44.539 | 80.677 | 125 | 8.81 | 2.39 |
| Mg | 1 | 2.000 | 27.802 | 45.744 | 81.195 | 143 | 10.65 | 2.78 |
| Mg | 1 | 1.912 | 22.572 | 44.532 | 80.676 | 125 | 8.80 | 2.38 |
| Mg | 1 | 1.915 | 22.554 | 44.521 | 80.670 | 125 | 8.78 | 2.38 |
| Mg | 1 | 1.999 | 27.802 | 45.741 | 81.193 | 143 | 10.64 | 2.78 |
| Ti | 1 | 2.091 | 24.631 | 44.504 | 80.527 | 229 | 4.53 | 1.18 |
| Ti | 1 | 2.090 | 24.555 | 44.474 | 80.511 | 227 | 4.51 | 1.17 |
| Ti | 1 | 2.091 | 25.845 | 45.060 | 80.826 | 252 | 4.97 | 1.29 |
| Ti | 1 | 1.854 | 28.284 | 46.177 | 81.498 | 308 | 5.86 | 1.56 |
| Ti | 1 | 2.093 | 25.913 | 45.084 | 80.839 | 253 | 4.99 | 1.30 |
| Ti | 1 | 1.857 | 28.280 | 46.170 | 81.493 | 308 | 5.85 | 1.56 |
| Ti | 1 | 1.860 | 27.078 | 45.600 | 81.172 | 282 | 5.40 | 1.43 |
| Ti | 1 | 1.856 | 27.050 | 45.586 | 81.165 | 282 | 5.39 | 1.43 |

### Limits

As a test, six supercells were drawn from the harmonic phonons' own distribution of displacements, with zero-point motion. This is the rms force that the harmonic constants miss in them, as a share of the whole, at the first of 100, 300 and 600 K where it passes 40%. A large share need not shift an element's mean frequency much.

| T (K) | All atoms of F2 | H | N | Mg | Ti |
| --- | --- | --- | --- | --- | --- |
| 600 | 37% | 41% | 25% | 46% | 35% |

The motion is harmonic, so the peaks are symmetric. These values have no error bar of their own. With the force constants interpolated between the supercell's own wave vectors, F2 has imaginary modes down to 0.13i THz, which are left out of any sum that meets them. At q = (0, 0, −3/2) in the conventional cell's reciprocal axes, interpolation gives 0.13i THz, and a supercell that holds that wave vector gives 0.38 THz. So that mode is an artefact of the interpolation. The potential has no spins, so magnetic order, its heat capacity and its coupling to the lattice are left out. For Mg in F2 46% of the rms force isn't harmonic at 600 K, so that element's motion is rough from there. No separate long-range electric term is added to the phonons, so the splitting of longitudinal from transverse optical modes is missing at Γ and rough near it. A shell ends at the widest gap in its distances that begins within 1.35 times the shortest. For loose contacts a small change of structure can move that end far, so their counts and means can't be compared between polymorphs. The H–H contacts stop at 2.075 Å, and the next is at 2.407 Å. The H–N contacts stop at 2.874 Å, and the next is at 3.516 Å. No G(r) is given for neutrons, since the mean scattering length that divides it is near zero or isn't tabulated. Hydrogen's ln β is rough, since it is first order in a mass that doubles.

## Optical properties of MgTiH2N in polymorph F2

Values are for ordering F2-1 (R3m) alone. It stands for 100% of this polymorph's weight at 300 K, which includes any orderings that have no DFT of their own.

#### Set-up

The cell has 40 atoms, and these vectors in Å, which fix the axes x, y and z and all fractional coordinates: a₁ = (-3.0168, 0.0000, 0.0000); a₂ = (1.5084, -2.6126, 0.0000); a₃ = (1.5084, 0.8709, 45.6804). The ground state is that of r²SCAN+rVV10 in VASP, at 600 eV on a 13×13×1 mesh, with 168 valence electrons. No Hubbard U is added. The spins are all under 0.05 μB, as in the relaxation, which need not be the lowest order.

```
       N       E                     dE             d eps       ncg     rms          rms(c)
DAV:   1     0.336693665037E+04    0.33669E+04   -0.76731E+04 27056   0.162E+03
DAV:   2     0.368160757397E+03   -0.29988E+04   -0.27870E+04 41492   0.110E+03
DAV:   3    -0.339027793628E+03   -0.70719E+03   -0.66417E+03 44386   0.579E+02
DAV:   4    -0.434025033723E+03   -0.94997E+02   -0.93163E+02 46016   0.239E+02
DAV:   5    -0.441912097491E+03   -0.78871E+01   -0.77529E+01 44648   0.635E+01
DAV:   6    -0.442995490182E+03   -0.10834E+01   -0.10668E+01 46480   0.257E+01    0.424E+01
DAV:   7    -0.327670726423E+03    0.11532E+03   -0.63225E+01 41792   0.677E+01    0.242E+01
DAV:   8    -0.394455880261E+03   -0.66785E+02   -0.33830E+02 44304   0.621E+01    0.589E+01
DAV:   9    -0.314553041245E+03    0.79903E+02   -0.23812E+02 44600   0.594E+01    0.129E+01
DAV:  10    -0.316475645893E+03   -0.19226E+01   -0.19755E+01 43464   0.260E+01    0.936E+00
DAV:  11    -0.316942317846E+03   -0.46667E+00   -0.14309E+01 44000   0.148E+01    0.841E+00
DAV:  12    -0.316041768739E+03    0.90055E+00   -0.13931E+01 44576   0.107E+01    0.640E+00
DAV:  13    -0.314928483821E+03    0.11133E+01   -0.60750E+00 42296   0.122E+01    0.197E+00
DAV:  14    -0.314882847771E+03    0.45636E-01   -0.91853E-01 43864   0.587E+00    0.128E+00
DAV:  15    -0.314863511246E+03    0.19337E-01   -0.21845E-01 45416   0.220E+00    0.118E+00
DAV:  16    -0.314857985110E+03    0.55261E-02   -0.59545E-02 45920   0.150E+00    0.978E-01
DAV:  17    -0.314849674807E+03    0.83103E-02   -0.30920E-02 44704   0.137E+00    0.533E-01
DAV:  18    -0.314849987291E+03   -0.31248E-03   -0.22610E-02 44432   0.913E-01    0.276E-01
DAV:  19    -0.314849770872E+03    0.21642E-03   -0.70045E-03 44648   0.583E-01    0.135E-01
DAV:  20    -0.314849800348E+03   -0.29476E-04   -0.15913E-03 44440   0.339E-01    0.882E-02
DAV:  21    -0.314849682079E+03    0.11827E-03   -0.69994E-04 41048   0.154E-01    0.610E-02
DAV:  22    -0.314849667951E+03    0.14127E-04   -0.41312E-04 43536   0.167E-01    0.293E-02
DAV:  23    -0.314849656291E+03    0.11660E-04   -0.41384E-05 25912   0.731E-02
   1 F= -.31484966E+03 E0= -.31483593E+03  d E =-.274530E-01  mag=    -0.0001
```

Its density was then held while many empty bands were found on other meshes. ε₂ is the sum of the squared dipoles of all the vertical transitions at each energy, broadened by Gaussians of 0.2 eV, and ε₁ follows from it by the Kramers–Kronig relation. This treats electrons and holes as independent, so it has no excitons, no local fields and no transitions that need a phonon. These are the optical run's main settings.

```
ENCUT = 600
NBANDS = 198
ISMEAR = 0
SIGMA = 0.2
ISPIN = 2
METAGGA = R2SCAN
LUSE_VDW = True
BPARAM = 11.95
CPARAM = 0.0093
ICHARG = 11
LOPTICS = True
OMEGAMAX = 120
NEDOS = 12001
CSHIFT = 0.01
```

#### Convergence

Bands cross the Fermi level, so there is no gap, and the free electrons screen light with a plasma energy ωp, which their velocities at the Fermi level set. A run is complete up to its top band's lowest level, measured from the Fermi level, and VASP rounds the number of bands up to suit its processors.

On the 7×7×2 mesh VASP gives this tensor of ωp², in eV²:

```
 plasma frequency squared (from intraband transitions)
       8.032      -0.000       0.000
      -0.000       8.032       0.000
       0.000       0.000       0.000
```

On the 8×8×2 mesh VASP gives this tensor of ωp², in eV²:

```
 plasma frequency squared (from intraband transitions)
       9.352      -0.000       0.000
      -0.000       9.352       0.000
       0.000       0.000       0.000
```

On the 9×9×2 mesh VASP gives this tensor of ωp², in eV²:

```
 plasma frequency squared (from intraband transitions)
       9.514      -0.000       0.000
      -0.000       9.514       0.000
       0.000       0.000       0.000
```

| Mesh | Distinct points | Bands | Complete to (eV) | ωp² along x (eV²) | Along y | Along z |
| --- | --- | --- | --- | --- | --- | --- |
| 7×7×2 | 32 | 208 | 18.37 | 8.03 | 8.03 | 0.00 |
| 8×8×2 | 37 | 208 | 18.25 | 9.35 | 9.35 | 0.00 |
| 9×9×2 | 50 | 208 | 18.25 | 9.51 | 9.51 | 0.00 |

A metal's sums are rough, so the meshes are averaged. The free electrons add −ωp² / (ω (ω + iγ)) to the tensor, with an assumed damping γ of 0.1 eV. VASP's mean ωp² is 5.977 eV², whose root is 2.44 eV. That is rough, and its filling is smeared by 0.2 eV. The calculation of the carriers, which interpolates the bands to a far denser mesh, gave principal plasma energies of under 0.01, 2.423 and 2.423 eV. Those are used from here on, along their own axes: under 0.01 eV along (0.00, 0.00, 1.00), 2.423 eV along (0.99, -0.17, 0.00) and 2.423 eV along (0.17, 0.99, 0.00).

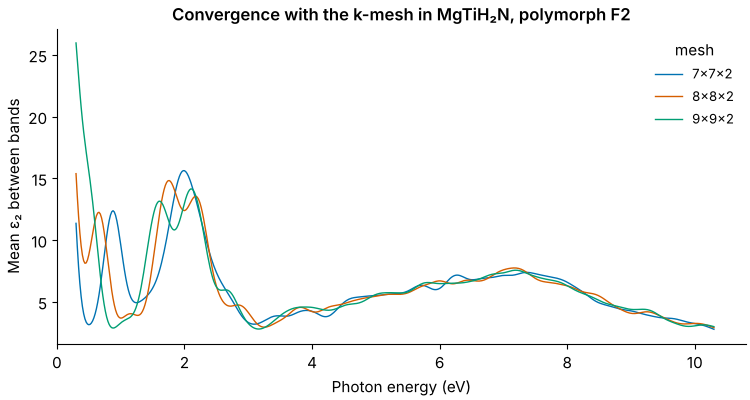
The mean ε₂ of transitions between bands on each k-mesh, as calculated, with no shift and no further smoothing.

#### The spectrum

 These are rows of VASP's imaginary part, every 0.1 eV and then every 0.5, on the 9×9×2 mesh, which has only the transitions between bands.

```
  frequency dependent IMAGINARY DIELECTRIC FUNCTION (independent particle, no local field effects) density-density
     E(ev)      X         Y         Z
    0.100000   31.921047   31.921047    0.991794
    0.200000   44.342363   44.342363    1.123731
    0.300000   38.588396   38.588396    0.710948
    0.400000   29.369873   29.369873    0.372732
    0.500000   23.286023   23.286023    0.242240
    0.600000   16.658597   16.658597    0.220723
    0.700000    9.280229    9.280229    0.299985
    0.800000    4.846792    4.846792    0.559627
    0.900000    3.841126    3.841126    0.998319
    1.000000    4.222588    4.222588    1.424801
    1.100000    4.575282    4.575282    1.665753
    1.200000    5.136602    5.136602    1.921398
    1.300000    7.063464    7.063464    2.859711
    1.400000   10.447642   10.447642    5.120685
    1.500000   13.533910   13.533910    8.234242
    1.600000   14.436632   14.436632   10.585287
    1.700000   12.896949   12.896949   11.291662
    1.800000   10.819694   10.819694   11.311576
    1.900000   10.794744   10.794744   12.027024
    2.000000   12.772160   12.772160   13.450200
    2.100000   14.020918   14.020918   14.406822
    2.200000   12.803571   12.803571   13.918413
    2.300000    9.851961    9.851961   11.990346
    2.400000    7.020906    7.020906    9.360302
    2.500000    5.792781    5.792781    7.034622
    2.600000    6.022633    6.022633    5.803989
    2.700000    6.157453    6.157453    5.321594
    2.800000    5.367988    5.367988    4.609531
    2.900000    4.276901    4.276901    3.579798
    3.000000    3.470063    3.470063    2.828505
    3.100000    3.004733    3.004733    2.579441
    3.200000    2.890609    2.890609    2.675978
    3.300000    3.099368    3.099368    2.966807
    3.400000    3.557148    3.557148    3.258478
    3.500000    4.150809    4.150809    3.348740
    3.600000    4.709507    4.709507    3.277458
    3.700000    5.101919    5.101919    3.187481
    3.800000    5.280853    5.280853    3.126081
    3.900000    5.302184    5.302184    3.138693
    4.000000    5.209924    5.209924    3.236253
    4.100000    4.992367    4.992367    3.368029
    4.200000    4.733000    4.733000    3.557258
    4.300000    4.554102    4.554102    3.901714
    4.400000    4.508861    4.508861    4.448101
    4.500000    4.566364    4.566364    4.962012
    4.600000    4.692845    4.692845    5.043928
    4.700000    4.929025    4.929025    4.752188
    4.800000    5.256468    5.256468    4.601260
    4.900000    5.551181    5.551181    4.886653
    5.000000    5.691700    5.691700    5.404668
    5.100000    5.685725    5.685725    5.781843
    5.200000    5.674571    5.674571    5.874843
    5.300000    5.711369    5.711369    5.779657
    5.400000    5.698574    5.698574    5.747829
    5.500000    5.656928    5.656928    6.077742
    5.600000    5.777927    5.777927    6.693577
    5.700000    6.077408    6.077408    7.099928
    5.800000    6.325603    6.325603    7.039192
    5.900000    6.396467    6.396467    6.785505
    6.000000    6.395080    6.395080    6.638576
    6.100000    6.418983    6.418983    6.631797
    6.200000    6.389586    6.389586    6.761619
    6.300000    6.240041    6.240041    7.084328
    6.400000    6.069392    6.069392    7.573922
    6.500000    5.963746    5.963746    8.092118
    6.600000    5.938530    5.938530    8.557654
    6.700000    6.052601    6.052601    8.927901
    6.800000    6.271068    6.271068    9.068128
    6.900000    6.407070    6.407070    9.042415
    7.000000    6.431277    6.431277    9.182224
    7.100000    6.489543    6.489543    9.477539
    7.200000    6.611834    6.611834    9.462624
    7.300000    6.706495    6.706495    8.940298
    7.400000    6.734666    6.734666    8.255230
    7.500000    6.739117    6.739117    7.697854
    7.600000    6.753932    6.753932    7.235088
    7.700000    6.773877    6.773877    6.860231
    7.800000    6.768767    6.768767    6.586972
    7.900000    6.702703    6.702703    6.266910
    8.000000    6.561307    6.561307    5.794871
    8.100000    6.355290    6.355290    5.330588
    8.200000    6.091358    6.091358    5.125943
    8.300000    5.757812    5.757812    5.208550
    8.400000    5.352649    5.352649    5.381154
    8.500000    4.941797    4.941797    5.452509
    8.600000    4.667414    4.667414    5.342013
    8.700000    4.601110    4.601110    5.027637
    8.800000    4.630328    4.630328    4.593276
    8.900000    4.594999    4.594999    4.262372
    9.000000    4.486066    4.486066    4.200506
    9.100000    4.401280    4.401280    4.343803
    9.200000    4.361495    4.361495    4.472731
    9.300000    4.259285    4.259285    4.405862
    9.400000    4.002394    4.002394    4.137780
    9.500000    3.659133    3.659133    3.836356
    9.600000    3.354476    3.354476    3.650065
    9.700000    3.098486    3.098486    3.555143
    9.800000    2.885145    2.885145    3.483016
    9.900000    2.801235    2.801235    3.431005
   10.000000    2.889320    2.889320    3.389341
   10.100000    3.032922    3.032922    3.317872
   10.200000    3.060383    3.060383    3.215737
   10.300000    2.930872    2.930872    3.118441
   10.500000    2.600203    2.600203    2.855258
   11.000000    2.027722    2.027722    2.235217
   11.500000    1.649306    1.649306    2.077154
   12.000000    1.589450    1.589450    2.121994
   12.500000    1.562675    1.562675    1.544247
   13.000000    1.730487    1.730487    0.932424
   13.500000    1.773306    1.773306    0.942018
   14.000000    1.249868    1.249868    0.977502
   14.500000    1.536752    1.536752    0.873392
   15.000000    1.271749    1.271749    0.845361
   15.500000    1.125534    1.125534    0.925622
   16.000000    1.066221    1.066221    1.119996
   16.500000    1.036056    1.036056    1.158054
   17.000000    0.926161    0.926161    0.974514
   17.500000    0.975160    0.975160    1.126569
   18.000000    0.892932    0.892932    1.119383
```

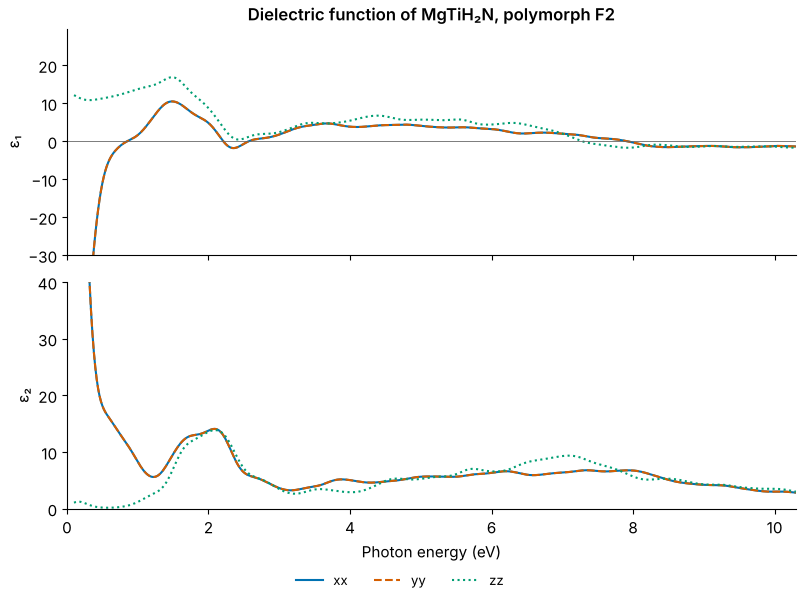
The real (top) and imaginary (bottom) diagonal parts of the dielectric tensor from independent transitions in r²SCAN+rVV10, with the free electrons' term. It is drawn from 0.1 eV, with the scales cut.

The table gives the tensor that results, in the axes above, each value as a mean over 0.02 eV. The complex index is n + ik = √ε, the absorption coefficient is α = 4πk/λ, and the reflectance face on is |(√ε − 1)/(√ε + 1)|². In the table n, k and α are those of the mean of the tensor's diagonal, and R is the mean over its three principal polarisations.

| Energy (eV) | ε₁ xx | ε₁ yy | ε₁ zz | ε₂ xx | ε₂ yy | ε₂ zz | n | k | α (1/µm) | R (%) |
| --- | --- | --- | --- | --- | --- | --- | --- | --- | --- | --- |
| 0.2 | -91.52 | -91.52 | 11.25 | 96.67 | 96.67 | 1.19 | 3.824 | 8.479 | 17.19 | 68.0 |
| 0.3 | -47.65 | -47.65 | 10.85 | 45.55 | 45.55 | 0.75 | 2.592 | 5.905 | 17.95 | 65.2 |
| 0.4 | -24.55 | -24.55 | 10.97 | 25.02 | 25.02 | 0.36 | 2.044 | 4.109 | 16.66 | 61.2 |
| 0.5 | -11.06 | -11.06 | 11.29 | 18.19 | 18.19 | 0.20 | 2.134 | 2.857 | 14.48 | 53.9 |
| 0.6 | -4.85 | -4.85 | 11.65 | 15.96 | 15.96 | 0.18 | 2.384 | 2.243 | 13.64 | 47.9 |
| 0.7 | -2.12 | -2.12 | 12.07 | 14.11 | 14.11 | 0.24 | 2.495 | 1.901 | 13.49 | 44.3 |
| 0.8 | -0.54 | -0.54 | 12.57 | 12.28 | 12.28 | 0.39 | 2.548 | 1.632 | 13.23 | 41.5 |
| 0.9 | 0.47 | 0.47 | 13.14 | 10.41 | 10.41 | 0.69 | 2.576 | 1.392 | 12.70 | 38.7 |
| 1.0 | 1.64 | 1.64 | 13.74 | 8.30 | 8.30 | 1.20 | 2.634 | 1.126 | 11.41 | 34.8 |
| 1.1 | 3.52 | 3.52 | 14.23 | 6.49 | 6.49 | 1.86 | 2.805 | 0.882 | 9.83 | 30.3 |
| 1.2 | 5.91 | 5.91 | 14.66 | 5.63 | 5.63 | 2.50 | 3.064 | 0.749 | 9.11 | 29.4 |
| 1.3 | 8.31 | 8.31 | 15.38 | 5.99 | 5.99 | 3.20 | 3.352 | 0.754 | 9.94 | 31.8 |
| 1.4 | 10.03 | 10.03 | 16.42 | 7.53 | 7.53 | 4.58 | 3.603 | 0.909 | 12.89 | 35.0 |
| 1.5 | 10.50 | 10.50 | 16.87 | 9.63 | 9.63 | 7.03 | 3.741 | 1.171 | 17.81 | 37.7 |
| 1.6 | 9.82 | 9.82 | 15.87 | 11.47 | 11.47 | 9.69 | 3.736 | 1.456 | 23.61 | 39.5 |
| 1.7 | 8.47 | 8.47 | 13.92 | 12.61 | 12.61 | 11.38 | 3.622 | 1.684 | 29.01 | 40.5 |
| 1.8 | 7.11 | 7.11 | 12.12 | 13.00 | 13.00 | 12.18 | 3.482 | 1.828 | 33.34 | 40.9 |
| 1.9 | 6.08 | 6.08 | 10.57 | 13.25 | 13.25 | 12.88 | 3.371 | 1.947 | 37.49 | 41.4 |
| 2.0 | 4.84 | 4.84 | 8.74 | 13.79 | 13.79 | 13.58 | 3.253 | 2.108 | 42.74 | 42.5 |
| 2.1 | 2.78 | 2.78 | 6.44 | 14.08 | 14.08 | 13.87 | 3.047 | 2.299 | 48.93 | 44.0 |
| 2.2 | 0.23 | 0.23 | 3.87 | 13.14 | 13.14 | 13.33 | 2.714 | 2.433 | 54.25 | 45.2 |
| 2.3 | -1.53 | -1.53 | 1.61 | 10.76 | 10.76 | 11.64 | 2.301 | 2.403 | 56.01 | 45.2 |
| 2.4 | -1.62 | -1.62 | 0.53 | 8.10 | 8.10 | 9.23 | 1.952 | 2.171 | 52.81 | 42.2 |
| 2.5 | -0.65 | -0.65 | 0.72 | 6.42 | 6.42 | 7.13 | 1.798 | 1.850 | 46.89 | 36.3 |
| 2.6 | 0.24 | 0.24 | 1.41 | 5.74 | 5.74 | 5.95 | 1.800 | 1.615 | 42.56 | 31.3 |
| 2.7 | 0.65 | 0.65 | 1.85 | 5.36 | 5.36 | 5.41 | 1.807 | 1.488 | 40.72 | 28.6 |
| 2.8 | 0.88 | 0.88 | 1.95 | 4.83 | 4.83 | 4.90 | 1.766 | 1.373 | 38.96 | 26.1 |
| 2.9 | 1.24 | 1.24 | 2.07 | 4.20 | 4.20 | 4.21 | 1.729 | 1.214 | 35.69 | 22.6 |
| 3.0 | 1.79 | 1.79 | 2.43 | 3.65 | 3.65 | 3.48 | 1.748 | 1.027 | 31.22 | 18.9 |
| 3.1 | 2.49 | 2.49 | 3.03 | 3.31 | 3.31 | 2.91 | 1.847 | 0.860 | 27.03 | 16.6 |
| 3.2 | 3.21 | 3.21 | 3.76 | 3.27 | 3.27 | 2.66 | 1.995 | 0.768 | 24.91 | 16.6 |
| 3.3 | 3.76 | 3.76 | 4.42 | 3.47 | 3.47 | 2.75 | 2.134 | 0.757 | 25.31 | 18.0 |
| 3.4 | 4.10 | 4.10 | 4.81 | 3.72 | 3.72 | 3.09 | 2.227 | 0.788 | 27.17 | 19.4 |
| 3.5 | 4.36 | 4.36 | 4.86 | 3.94 | 3.94 | 3.39 | 2.281 | 0.823 | 29.20 | 20.3 |
| 3.6 | 4.63 | 4.63 | 4.76 | 4.24 | 4.24 | 3.46 | 2.324 | 0.856 | 31.24 | 21.1 |
| 3.7 | 4.70 | 4.70 | 4.73 | 4.71 | 4.71 | 3.33 | 2.351 | 0.903 | 33.87 | 21.9 |
| 3.8 | 4.46 | 4.46 | 4.86 | 5.09 | 5.09 | 3.15 | 2.343 | 0.948 | 36.52 | 22.5 |
| 3.9 | 4.10 | 4.10 | 5.10 | 5.18 | 5.18 | 3.00 | 2.315 | 0.961 | 38.01 | 22.6 |
| 4.0 | 3.86 | 3.86 | 5.45 | 5.05 | 5.05 | 2.91 | 2.298 | 0.944 | 38.28 | 22.5 |
| 4.1 | 3.78 | 3.78 | 5.90 | 4.85 | 4.85 | 2.98 | 2.307 | 0.915 | 38.04 | 22.4 |
| 4.2 | 3.86 | 3.86 | 6.35 | 4.67 | 4.67 | 3.26 | 2.343 | 0.896 | 38.15 | 22.4 |
| 4.3 | 4.03 | 4.03 | 6.66 | 4.61 | 4.61 | 3.74 | 2.392 | 0.903 | 39.34 | 22.8 |
| 4.4 | 4.19 | 4.19 | 6.76 | 4.68 | 4.68 | 4.33 | 2.434 | 0.937 | 41.78 | 23.5 |
| 4.5 | 4.28 | 4.28 | 6.59 | 4.81 | 4.81 | 4.91 | 2.453 | 0.986 | 44.99 | 24.1 |
| 4.6 | 4.32 | 4.32 | 6.18 | 4.92 | 4.92 | 5.27 | 2.448 | 1.028 | 47.94 | 24.4 |
| 4.7 | 4.38 | 4.38 | 5.79 | 5.06 | 5.06 | 5.31 | 2.441 | 1.053 | 50.15 | 24.6 |
| 4.8 | 4.40 | 4.40 | 5.62 | 5.28 | 5.28 | 5.19 | 2.442 | 1.076 | 52.33 | 25.0 |
| 4.9 | 4.28 | 4.28 | 5.65 | 5.52 | 5.52 | 5.16 | 2.441 | 1.105 | 54.90 | 25.4 |
| 5.0 | 4.08 | 4.08 | 5.71 | 5.65 | 5.65 | 5.27 | 2.432 | 1.135 | 57.53 | 25.7 |
| 5.1 | 3.90 | 3.90 | 5.70 | 5.69 | 5.69 | 5.45 | 2.418 | 1.160 | 59.99 | 26.0 |
| 5.2 | 3.77 | 3.77 | 5.61 | 5.69 | 5.69 | 5.60 | 2.402 | 1.178 | 62.09 | 26.1 |
| 5.3 | 3.67 | 3.67 | 5.56 | 5.67 | 5.67 | 5.67 | 2.389 | 1.186 | 63.72 | 26.1 |
| 5.4 | 3.63 | 3.63 | 5.64 | 5.64 | 5.64 | 5.78 | 2.391 | 1.189 | 65.05 | 26.1 |
| 5.5 | 3.67 | 3.67 | 5.77 | 5.65 | 5.65 | 6.10 | 2.411 | 1.203 | 67.05 | 26.4 |
| 5.6 | 3.71 | 3.71 | 5.65 | 5.79 | 5.79 | 6.63 | 2.431 | 1.248 | 70.84 | 27.1 |
| 5.7 | 3.63 | 3.63 | 5.16 | 5.99 | 5.99 | 7.01 | 2.419 | 1.308 | 75.57 | 27.8 |
| 5.8 | 3.47 | 3.47 | 4.63 | 6.12 | 6.12 | 6.98 | 2.381 | 1.345 | 79.06 | 28.1 |
| 5.9 | 3.35 | 3.35 | 4.40 | 6.20 | 6.20 | 6.74 | 2.353 | 1.355 | 81.05 | 28.1 |
| 6.0 | 3.24 | 3.24 | 4.43 | 6.34 | 6.34 | 6.59 | 2.347 | 1.368 | 83.22 | 28.3 |
| 6.1 | 3.02 | 3.02 | 4.56 | 6.52 | 6.52 | 6.59 | 2.343 | 1.397 | 86.37 | 28.8 |
| 6.2 | 2.67 | 2.67 | 4.76 | 6.62 | 6.62 | 6.78 | 2.328 | 1.433 | 90.05 | 29.3 |
| 6.3 | 2.30 | 2.30 | 4.86 | 6.51 | 6.51 | 7.22 | 2.302 | 1.465 | 93.57 | 29.8 |
| 6.4 | 2.08 | 2.08 | 4.71 | 6.25 | 6.25 | 7.75 | 2.273 | 1.485 | 96.36 | 29.9 |
| 6.5 | 2.09 | 2.09 | 4.34 | 6.01 | 6.01 | 8.20 | 2.252 | 1.495 | 98.51 | 29.8 |
| 6.6 | 2.21 | 2.21 | 3.89 | 5.93 | 5.93 | 8.48 | 2.247 | 1.509 | 100.93 | 29.8 |
| 6.7 | 2.29 | 2.29 | 3.48 | 6.01 | 6.01 | 8.68 | 2.247 | 1.536 | 104.29 | 30.1 |
| 6.8 | 2.27 | 2.27 | 3.09 | 6.16 | 6.16 | 8.88 | 2.242 | 1.576 | 108.65 | 30.7 |
| 6.9 | 2.16 | 2.16 | 2.63 | 6.30 | 6.30 | 9.11 | 2.226 | 1.625 | 113.66 | 31.5 |
| 7.0 | 2.02 | 2.02 | 2.04 | 6.39 | 6.39 | 9.30 | 2.198 | 1.674 | 118.77 | 32.2 |
| 7.1 | 1.91 | 1.91 | 1.34 | 6.49 | 6.49 | 9.37 | 2.163 | 1.721 | 123.85 | 32.9 |
| 7.2 | 1.75 | 1.75 | 0.58 | 6.64 | 6.64 | 9.23 | 2.119 | 1.770 | 129.19 | 33.8 |
| 7.3 | 1.46 | 1.46 | -0.09 | 6.78 | 6.78 | 8.84 | 2.058 | 1.814 | 134.19 | 34.7 |
| 7.4 | 1.13 | 1.13 | -0.52 | 6.77 | 6.77 | 8.34 | 1.987 | 1.835 | 137.66 | 35.2 |
| 7.5 | 0.89 | 0.89 | -0.79 | 6.66 | 6.66 | 7.92 | 1.926 | 1.838 | 139.72 | 35.4 |
| 7.6 | 0.76 | 0.76 | -1.04 | 6.59 | 6.59 | 7.57 | 1.881 | 1.838 | 141.60 | 35.6 |
| 7.7 | 0.63 | 0.63 | -1.31 | 6.62 | 6.62 | 7.21 | 1.844 | 1.848 | 144.26 | 36.0 |
| 7.8 | 0.42 | 0.42 | -1.55 | 6.71 | 6.71 | 6.76 | 1.802 | 1.867 | 147.63 | 36.7 |
| 7.9 | 0.09 | 0.09 | -1.69 | 6.78 | 6.78 | 6.24 | 1.748 | 1.886 | 151.03 | 37.4 |
| 8.0 | -0.32 | -0.32 | -1.63 | 6.75 | 6.75 | 5.70 | 1.686 | 1.898 | 153.88 | 38.0 |
| 8.1 | -0.77 | -0.77 | -1.38 | 6.57 | 6.57 | 5.29 | 1.620 | 1.895 | 155.61 | 38.2 |
| 8.2 | -1.13 | -1.13 | -1.06 | 6.24 | 6.24 | 5.13 | 1.561 | 1.882 | 156.39 | 38.2 |
| 8.3 | -1.37 | -1.37 | -0.88 | 5.86 | 5.86 | 5.19 | 1.510 | 1.867 | 157.02 | 38.2 |
| 8.4 | -1.49 | -1.49 | -0.90 | 5.47 | 5.47 | 5.28 | 1.460 | 1.852 | 157.65 | 38.4 |
| 8.5 | -1.52 | -1.52 | -1.05 | 5.10 | 5.10 | 5.30 | 1.411 | 1.832 | 157.83 | 38.5 |
| 8.6 | -1.47 | -1.47 | -1.25 | 4.80 | 4.80 | 5.20 | 1.365 | 1.806 | 157.43 | 38.4 |
| 8.7 | -1.38 | -1.38 | -1.42 | 4.58 | 4.58 | 4.98 | 1.327 | 1.777 | 156.65 | 38.1 |
| 8.8 | -1.32 | -1.32 | -1.48 | 4.43 | 4.43 | 4.70 | 1.295 | 1.746 | 155.71 | 37.7 |
| 8.9 | -1.27 | -1.27 | -1.43 | 4.31 | 4.31 | 4.45 | 1.271 | 1.714 | 154.62 | 37.2 |
| 9.0 | -1.22 | -1.22 | -1.32 | 4.22 | 4.22 | 4.29 | 1.259 | 1.685 | 153.75 | 36.6 |
| 9.1 | -1.20 | -1.20 | -1.23 | 4.18 | 4.18 | 4.24 | 1.257 | 1.671 | 154.15 | 36.3 |
| 9.2 | -1.26 | -1.26 | -1.25 | 4.16 | 4.16 | 4.26 | 1.249 | 1.679 | 156.52 | 36.6 |
| 9.3 | -1.40 | -1.40 | -1.37 | 4.08 | 4.08 | 4.20 | 1.216 | 1.693 | 159.59 | 37.5 |
| 9.4 | -1.52 | -1.52 | -1.46 | 3.90 | 3.90 | 4.02 | 1.165 | 1.690 | 161.03 | 38.2 |
| 9.5 | -1.56 | -1.56 | -1.45 | 3.67 | 3.67 | 3.83 | 1.118 | 1.666 | 160.37 | 38.4 |
| 9.6 | -1.54 | -1.54 | -1.40 | 3.47 | 3.47 | 3.70 | 1.085 | 1.635 | 159.13 | 38.2 |
| 9.7 | -1.50 | -1.50 | -1.37 | 3.29 | 3.29 | 3.61 | 1.057 | 1.605 | 157.81 | 37.9 |
| 9.8 | -1.42 | -1.42 | -1.33 | 3.12 | 3.12 | 3.54 | 1.038 | 1.570 | 155.97 | 37.3 |
| 9.9 | -1.30 | -1.30 | -1.31 | 3.03 | 3.03 | 3.52 | 1.036 | 1.541 | 154.62 | 36.5 |
| 10.0 | -1.22 | -1.22 | -1.38 | 3.02 | 3.02 | 3.52 | 1.039 | 1.533 | 155.35 | 36.1 |
| 10.1 | -1.23 | -1.23 | -1.51 | 3.03 | 3.03 | 3.44 | 1.026 | 1.542 | 157.83 | 36.6 |
| 10.2 | -1.30 | -1.30 | -1.63 | 2.97 | 2.97 | 3.26 | 0.990 | 1.547 | 159.91 | 37.6 |
| 10.5 | -1.27 | -1.27 | -1.46 | 2.60 | 2.60 | 2.70 | 0.900 | 1.464 | 155.84 | 37.4 |
| 11.0 | -1.33 | -1.33 | -1.20 | 2.00 | 2.00 | 2.27 | 0.764 | 1.368 | 152.53 | 38.8 |
| 11.5 | -0.70 | -0.70 | -1.06 | 1.61 | 1.61 | 2.11 | 0.753 | 1.179 | 137.37 | 32.4 |
| 12.0 | -0.46 | -0.46 | -0.92 | 1.64 | 1.64 | 2.19 | 0.809 | 1.125 | 136.80 | 28.5 |
| 12.5 | -0.28 | -0.28 | -1.39 | 1.55 | 1.55 | 1.36 | 0.696 | 1.065 | 134.92 | 31.2 |
| 13.0 | -0.08 | -0.08 | -0.82 | 1.64 | 1.64 | 1.02 | 0.755 | 0.948 | 124.96 | 26.6 |
| 13.5 | -0.34 | -0.34 | -0.43 | 1.84 | 1.84 | 0.91 | 0.777 | 0.987 | 135.04 | 26.3 |
| 14.0 | -0.29 | -0.29 | -0.19 | 1.26 | 1.26 | 0.93 | 0.680 | 0.847 | 120.16 | 23.2 |
| 14.5 | -0.28 | -0.28 | -0.13 | 1.52 | 1.52 | 0.92 | 0.746 | 0.886 | 130.21 | 22.3 |
| 15.0 | -0.31 | -0.31 | 0.07 | 1.25 | 1.25 | 0.85 | 0.688 | 0.812 | 123.44 | 21.3 |
| 15.5 | -0.17 | -0.17 | 0.24 | 1.12 | 1.12 | 0.93 | 0.713 | 0.738 | 115.91 | 18.1 |
| 16.0 | -0.11 | -0.11 | 0.22 | 1.08 | 1.08 | 1.14 | 0.741 | 0.739 | 119.89 | 17.5 |
| 16.5 | -0.10 | -0.10 | 0.14 | 1.04 | 1.04 | 1.15 | 0.726 | 0.740 | 123.84 | 17.9 |
| 17.0 | -0.02 | -0.02 | 0.15 | 0.92 | 0.92 | 0.95 | 0.694 | 0.669 | 115.28 | 16.4 |
| 17.5 | 0.00 | 0.00 | 0.17 | 0.97 | 0.97 | 1.11 | 0.735 | 0.693 | 122.91 | 16.0 |
| 18.0 | 0.03 | 0.03 | -0.06 | 0.90 | 0.90 | 1.08 | 0.692 | 0.694 | 126.63 | 17.2 |

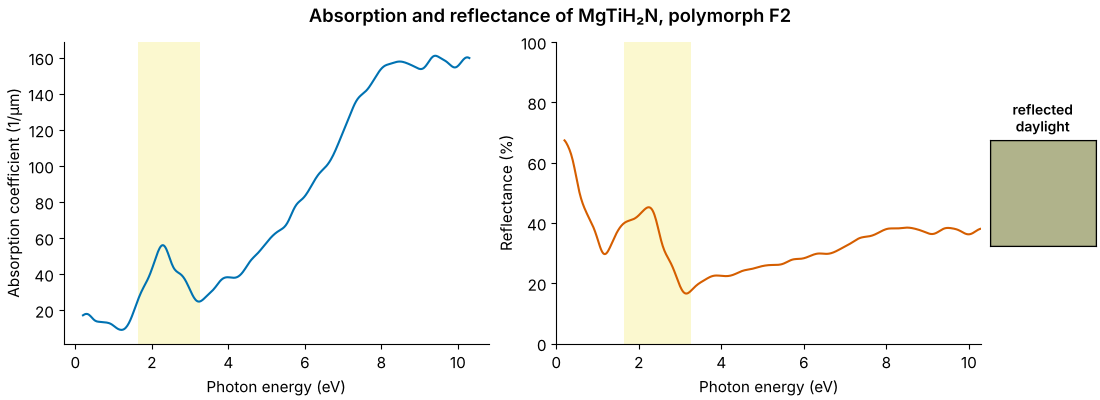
The absorption coefficient of the mean permittivity (left), and the reflectance face on as a mean over polarisations, smoothed by 0.05 eV (middle). Yellow marks the visible range. The square is the colour of reflected daylight.

Reflected daylight has the CIELAB coordinates L* 72, a* -8, b* 20, which is yellow-green.

These are the most prominent peaks of the mean ε₂ between bands below 10 eV, after smoothing by 0.1 eV.

| Energy (eV) | ε₂ |
| --- | --- |
| 2.04 | 13.56 |
| 7.20 | 7.46 |

#### Energy loss and films

A fast electron loses energy in proportion to −Im(1/ε), which peaks at a plasmon, where ε₁ passes through zero. A peak at which ε₁ stays far from zero comes from transitions between bands, and the main plasmon can lie above the range shown. Local fields, which are left out, move such peaks. The curve is highest near the end of its range, and isn't reliable there, since local fields can damp such a rise strongly and the calculated bands are running out.

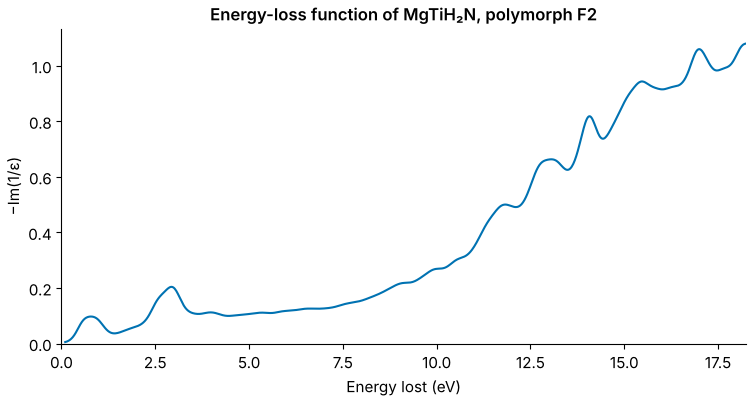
The loss function of the mean permittivity, as fast electrons would see it at small angles, smoothed by 0.1 eV.

A free-standing film of thickness d passes the share |(1 − r²) e^(iδ) / (1 − r² e^(2iδ))|² of the light, with r = (√ε − 1)/(√ε + 1) and δ = 2π √ε d/λ. The table gives it in %, for the mean permittivity.

| Wavelength (nm) | 5 nm | 20 nm | 50 nm |
| --- | --- | --- | --- |
| 193 | 41.6 | 9.6 | 0.6 |
| 248 | 53.8 | 18.3 | 3.9 |
| 355 | 72.5 | 34.8 | 16.7 |
| 405 | 78.4 | 43.7 | 19.6 |
| 486 | 69.6 | 30.5 | 8.7 |
| 589 | 52.9 | 16.2 | 4.0 |
| 656 | 57.3 | 19.3 | 6.5 |
| 1064 | 86.8 | 56.3 | 29.3 |
| 1550 | 85.0 | 55.7 | 29.4 |
| 2500 | 86.1 | 57.7 | 30.3 |

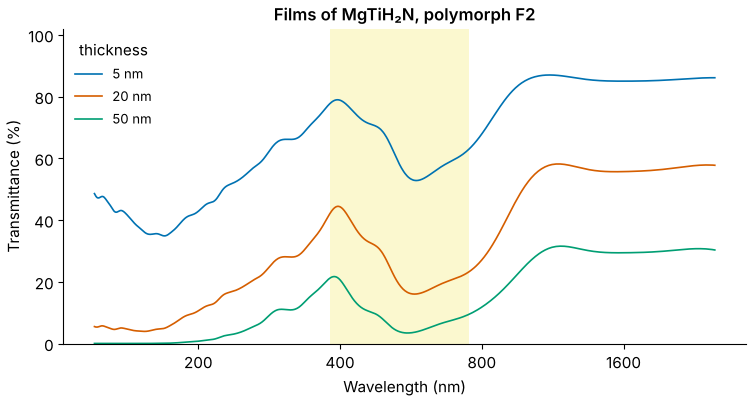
The transmittance of free-standing films of fine grains. Yellow marks the visible range.

#### Error bars

Each value was found again on each mesh alone. Its error bar is their standard deviation. The meshes are close to each other, and all have the same count along a₃, so that covers only part of the sampling's error, and not the smearing, the functional or the assumed damping. Every mesh has the carriers' plasma energies, whose own error is left out.

|  | Value | 7×7×2 | 8×8×2 | 9×9×2 | ± |
| --- | --- | --- | --- | --- | --- |
| Plasma edge along x, where ε₁ first rises through zero (eV) | 0.85 | 0.57 | 0.96 | 0.89 | 0.21 |
| Plasma edge along y, where ε₁ first rises through zero (eV) | 0.85 | 0.57 | 0.96 | 0.89 | 0.21 |
| Reflectance at 193 nm (%) | 29.9 | 30.6 | 29.8 | 29.3 | 0.7 |
| Reflectance at 450 nm (%) | 27.3 | 29.6 | 23.9 | 29.2 | 3.2 |
| Reflectance at 589 nm (%) | 44.1 | 45.5 | 42.4 | 44.2 | 1.6 |
| Reflectance at 1550 nm (%) | 41.5 | 41.3 | 48.4 | 48.5 | 4.1 |

#### Limits

n, k, α, the loss function and the films use the plain mean of ε, which is rough wherever ε₁ has unlike signs along the axes.

## Fermi surface and conduction of MgTiH2N (F2)

The bands are VASP's, in r²SCAN, with a Hubbard U where the polymorph has one.

The values are those of state F2-1, which stands for the polymorph.

The cell, in Å, is the one relaxed in r²SCAN+rVV10, with 40 atoms. Tensors are in its Cartesian frame.

```
   -3.0168     0.0000     0.0000
    1.5084    -2.6126     0.0000
    1.5084     0.8709    45.6804
```

The density was found in r²SCAN without spin polarisation or U, in VASP, with plane waves to 500 eV on a 12×12×12 mesh. The levels were then calculated on a 20×20×20 mesh, at 781 distinct points, and BoltzTraP2's Fourier series carried them to a 189×189×11 one. All that took 12414 s on 60 CPUs (AMD EPYC). These are the levels of the 8 bands that come nearest to the Fermi level, in eV from VASP's value of it, at the 120 points where one is nearest.

| k | Band 81 | Band 82 | Band 83 | Band 84 | Band 85 | Band 86 | Band 87 | Band 88 |
| --- | --- | --- | --- | --- | --- | --- | --- | --- |
| (0.1, 0, 0) | −0.119 | −0.097 | 0.001 | 0.128 | 0.129 | 0.169 | 0.179 | 0.539 |
| (0, 0.1, 0) | −0.119 | −0.098 | 0.001 | 0.128 | 0.129 | 0.169 | 0.179 | 0.539 |
| (0.1, 0, 0.05) | −0.119 | −0.097 | 0.001 | 0.128 | 0.129 | 0.169 | 0.179 | 0.539 |
| (−0.1, 0, 0.05) | −0.119 | −0.098 | 0.001 | 0.128 | 0.129 | 0.169 | 0.179 | 0.539 |
| (0, 0.1, 0.05) | −0.119 | −0.097 | 0.001 | 0.128 | 0.129 | 0.169 | 0.179 | 0.539 |
| (0.1, 0, 0.1) | −0.119 | −0.097 | 0.001 | 0.128 | 0.129 | 0.169 | 0.179 | 0.539 |
| (0, 0.1, 0.1) | −0.119 | −0.097 | 0.001 | 0.128 | 0.129 | 0.169 | 0.179 | 0.539 |
| (0.1, 0, 0.15) | −0.119 | −0.097 | 0.001 | 0.128 | 0.129 | 0.169 | 0.179 | 0.539 |
| (0, 0.1, 0.15) | −0.119 | −0.097 | 0.001 | 0.128 | 0.129 | 0.169 | 0.179 | 0.539 |
| (0.1, 0, 0.2) | −0.119 | −0.097 | 0.001 | 0.128 | 0.129 | 0.169 | 0.179 | 0.539 |
| (0, 0.1, 0.2) | −0.119 | −0.097 | 0.001 | 0.128 | 0.129 | 0.169 | 0.179 | 0.539 |
| (0.1, 0, 0.25) | −0.119 | −0.097 | 0.001 | 0.128 | 0.129 | 0.169 | 0.179 | 0.539 |
| (0, 0.1, 0.25) | −0.119 | −0.097 | 0.001 | 0.128 | 0.129 | 0.169 | 0.179 | 0.539 |
| (0.1, 0, 0.3) | −0.119 | −0.097 | 0.001 | 0.128 | 0.129 | 0.169 | 0.179 | 0.539 |
| (0, 0.1, 0.3) | −0.119 | −0.097 | 0.001 | 0.128 | 0.129 | 0.169 | 0.179 | 0.539 |
| (0.1, 0, 0.35) | −0.119 | −0.097 | 0.001 | 0.128 | 0.129 | 0.169 | 0.179 | 0.539 |
| (0, 0.1, 0.35) | −0.119 | −0.097 | 0.001 | 0.128 | 0.129 | 0.169 | 0.179 | 0.539 |
| (0.1, 0, 0.4) | −0.119 | −0.097 | 0.001 | 0.128 | 0.129 | 0.169 | 0.179 | 0.539 |
| (0, 0.1, 0.4) | −0.119 | −0.097 | 0.001 | 0.128 | 0.129 | 0.169 | 0.179 | 0.539 |
| (0.1, 0, 0.45) | −0.119 | −0.097 | 0.001 | 0.128 | 0.129 | 0.169 | 0.179 | 0.539 |
| (0, 0, 0) | 0.002 | 0.002 | 0.043 | 0.043 | 0.043 | 0.043 | 0.166 | 0.166 |
| (0.05, 0, 0) | −0.002 | 0.005 | 0.045 | 0.059 | 0.060 | 0.076 | 0.217 | 0.286 |
| (0, 0.05, 0) | −0.002 | 0.005 | 0.045 | 0.059 | 0.060 | 0.076 | 0.217 | 0.286 |
| (0, 0, 0.05) | 0.002 | 0.002 | 0.043 | 0.043 | 0.043 | 0.043 | 0.166 | 0.166 |
| (0.05, 0, 0.05) | −0.002 | 0.005 | 0.045 | 0.059 | 0.060 | 0.076 | 0.217 | 0.286 |
| (0, 0.05, 0.05) | −0.002 | 0.005 | 0.045 | 0.059 | 0.060 | 0.076 | 0.217 | 0.286 |
| (0, 0, 0.1) | 0.002 | 0.002 | 0.043 | 0.043 | 0.043 | 0.043 | 0.166 | 0.166 |
| (0.05, 0, 0.1) | −0.002 | 0.005 | 0.045 | 0.059 | 0.060 | 0.076 | 0.217 | 0.286 |
| (0, 0.05, 0.1) | −0.002 | 0.005 | 0.045 | 0.059 | 0.060 | 0.076 | 0.217 | 0.286 |
| (0, 0, 0.15) | 0.002 | 0.002 | 0.043 | 0.043 | 0.043 | 0.043 | 0.166 | 0.166 |
| (0.05, 0, 0.15) | −0.002 | 0.005 | 0.045 | 0.059 | 0.060 | 0.076 | 0.217 | 0.286 |
| (0, 0.05, 0.15) | −0.002 | 0.005 | 0.045 | 0.059 | 0.060 | 0.076 | 0.217 | 0.286 |
| (0, 0, 0.2) | 0.002 | 0.002 | 0.043 | 0.043 | 0.043 | 0.043 | 0.166 | 0.166 |
| (0.05, 0, 0.2) | −0.002 | 0.005 | 0.045 | 0.059 | 0.060 | 0.076 | 0.217 | 0.286 |
| (0, 0.05, 0.2) | −0.002 | 0.005 | 0.045 | 0.059 | 0.060 | 0.076 | 0.217 | 0.286 |
| (0, 0, 0.25) | 0.002 | 0.002 | 0.043 | 0.043 | 0.043 | 0.043 | 0.166 | 0.166 |
| (0.05, 0, 0.25) | −0.002 | 0.005 | 0.045 | 0.059 | 0.060 | 0.076 | 0.217 | 0.286 |
| (0, 0.05, 0.25) | −0.002 | 0.005 | 0.045 | 0.059 | 0.060 | 0.076 | 0.217 | 0.286 |
| (0, 0, 0.3) | 0.002 | 0.002 | 0.043 | 0.043 | 0.043 | 0.043 | 0.166 | 0.166 |
| (0.05, 0, 0.3) | −0.002 | 0.005 | 0.045 | 0.059 | 0.060 | 0.076 | 0.217 | 0.286 |
| (0, 0.05, 0.3) | −0.002 | 0.005 | 0.045 | 0.059 | 0.060 | 0.076 | 0.217 | 0.286 |
| (0, 0, 0.35) | 0.002 | 0.002 | 0.043 | 0.043 | 0.043 | 0.043 | 0.166 | 0.166 |
| (0.05, 0, 0.35) | −0.002 | 0.005 | 0.045 | 0.059 | 0.060 | 0.076 | 0.217 | 0.286 |
| (0, 0.05, 0.35) | −0.002 | 0.005 | 0.045 | 0.059 | 0.060 | 0.076 | 0.217 | 0.286 |
| (0, 0, 0.4) | 0.002 | 0.002 | 0.043 | 0.043 | 0.043 | 0.043 | 0.166 | 0.166 |
| (0.05, 0, 0.4) | −0.002 | 0.005 | 0.045 | 0.059 | 0.060 | 0.076 | 0.217 | 0.286 |
| (0, 0.05, 0.4) | −0.002 | 0.005 | 0.045 | 0.059 | 0.060 | 0.076 | 0.217 | 0.286 |
| (0, 0, 0.45) | 0.002 | 0.002 | 0.043 | 0.043 | 0.043 | 0.043 | 0.166 | 0.166 |
| (0.05, 0, 0.45) | −0.002 | 0.005 | 0.045 | 0.059 | 0.060 | 0.076 | 0.217 | 0.286 |
| (0, 0.05, 0.45) | −0.002 | 0.005 | 0.045 | 0.059 | 0.060 | 0.076 | 0.217 | 0.286 |
| (0, 0, 0.5) | 0.002 | 0.002 | 0.043 | 0.043 | 0.043 | 0.043 | 0.166 | 0.166 |
| (0.25, 0.15, 0) | −1.354 | −1.079 | −1.067 | −0.374 | 0.005 | 0.613 | 0.624 | 0.900 |
| (0.15, 0.25, 0) | −1.354 | −1.079 | −1.067 | −0.374 | 0.005 | 0.613 | 0.624 | 0.900 |
| (−0.25, 0.4, 0) | −1.354 | −1.079 | −1.067 | −0.374 | 0.005 | 0.613 | 0.624 | 0.900 |
| (0.25, 0.15, 0.05) | −1.354 | −1.079 | −1.067 | −0.374 | 0.005 | 0.613 | 0.624 | 0.900 |
| (−0.4, 0.15, 0.05) | −1.354 | −1.079 | −1.067 | −0.374 | 0.005 | 0.613 | 0.624 | 0.900 |
| (0.15, 0.25, 0.05) | −1.354 | −1.079 | −1.067 | −0.374 | 0.005 | 0.613 | 0.624 | 0.900 |
| (−0.4, 0.25, 0.05) | −1.354 | −1.079 | −1.067 | −0.374 | 0.005 | 0.613 | 0.624 | 0.900 |
| (−0.25, 0.4, 0.05) | −1.354 | −1.079 | −1.067 | −0.374 | 0.005 | 0.613 | 0.624 | 0.900 |
| (−0.15, 0.4, 0.05) | −1.354 | −1.079 | −1.067 | −0.374 | 0.005 | 0.613 | 0.624 | 0.900 |
| (0.25, 0.15, 0.1) | −1.354 | −1.079 | −1.067 | −0.374 | 0.005 | 0.613 | 0.624 | 0.900 |
| (−0.4, 0.15, 0.1) | −1.354 | −1.079 | −1.067 | −0.374 | 0.005 | 0.613 | 0.624 | 0.900 |
| (0.15, 0.25, 0.1) | −1.354 | −1.079 | −1.067 | −0.374 | 0.005 | 0.613 | 0.624 | 0.900 |
| (−0.25, 0.4, 0.1) | −1.354 | −1.079 | −1.067 | −0.374 | 0.005 | 0.613 | 0.624 | 0.900 |
| (0.25, 0.15, 0.15) | −1.354 | −1.079 | −1.067 | −0.374 | 0.005 | 0.613 | 0.624 | 0.900 |
| (0.15, 0.25, 0.15) | −1.354 | −1.079 | −1.067 | −0.374 | 0.005 | 0.613 | 0.624 | 0.900 |
| (0.25, 0.15, 0.2) | −1.354 | −1.079 | −1.067 | −0.374 | 0.005 | 0.613 | 0.624 | 0.900 |
| (0.15, 0.25, 0.2) | −1.354 | −1.079 | −1.067 | −0.374 | 0.005 | 0.613 | 0.624 | 0.900 |
| (0.25, 0.15, 0.25) | −1.354 | −1.079 | −1.067 | −0.374 | 0.005 | 0.613 | 0.624 | 0.900 |
| (0.15, 0.25, 0.25) | −1.354 | −1.079 | −1.067 | −0.374 | 0.005 | 0.613 | 0.624 | 0.900 |
| (0.25, 0.15, 0.3) | −1.354 | −1.079 | −1.067 | −0.374 | 0.005 | 0.613 | 0.624 | 0.900 |
| (0.15, 0.05, 0) | −0.425 | −0.391 | −0.369 | 0.009 | 0.305 | 0.310 | 0.311 | 0.706 |
| (0.05, 0.15, 0) | −0.425 | −0.391 | −0.369 | 0.009 | 0.305 | 0.310 | 0.311 | 0.706 |
| (−0.15, 0.2, 0) | −0.425 | −0.391 | −0.369 | 0.009 | 0.305 | 0.310 | 0.311 | 0.706 |
| (0.15, 0.05, 0.05) | −0.425 | −0.391 | −0.369 | 0.009 | 0.305 | 0.310 | 0.311 | 0.706 |
| (−0.2, 0.05, 0.05) | −0.425 | −0.391 | −0.369 | 0.009 | 0.305 | 0.310 | 0.311 | 0.706 |
| (0.05, 0.15, 0.05) | −0.425 | −0.391 | −0.369 | 0.009 | 0.305 | 0.310 | 0.311 | 0.706 |
| (−0.15, 0.2, 0.05) | −0.425 | −0.391 | −0.369 | 0.009 | 0.305 | 0.310 | 0.311 | 0.706 |
| (0.15, 0.05, 0.1) | −0.425 | −0.391 | −0.369 | 0.009 | 0.305 | 0.310 | 0.311 | 0.706 |
| (0.05, 0.15, 0.1) | −0.425 | −0.391 | −0.369 | 0.009 | 0.305 | 0.310 | 0.311 | 0.706 |
| (0.15, 0.05, 0.15) | −0.425 | −0.391 | −0.369 | 0.009 | 0.305 | 0.310 | 0.311 | 0.706 |
| (0.05, 0.15, 0.15) | −0.425 | −0.391 | −0.369 | 0.009 | 0.305 | 0.310 | 0.311 | 0.706 |
| (0.15, 0.05, 0.2) | −0.425 | −0.391 | −0.369 | 0.009 | 0.305 | 0.310 | 0.311 | 0.706 |
| (0.05, 0.15, 0.2) | −0.425 | −0.391 | −0.369 | 0.009 | 0.305 | 0.310 | 0.311 | 0.706 |
| (0.15, 0.05, 0.25) | −0.425 | −0.391 | −0.369 | 0.009 | 0.305 | 0.310 | 0.311 | 0.706 |
| (0.05, 0.15, 0.25) | −0.425 | −0.391 | −0.369 | 0.009 | 0.305 | 0.310 | 0.311 | 0.706 |
| (0.15, 0.05, 0.3) | −0.425 | −0.391 | −0.369 | 0.009 | 0.305 | 0.310 | 0.311 | 0.706 |
| (0.05, 0.15, 0.3) | −0.425 | −0.392 | −0.369 | 0.009 | 0.305 | 0.310 | 0.311 | 0.706 |
| (0.15, 0.05, 0.35) | −0.425 | −0.391 | −0.369 | 0.009 | 0.305 | 0.310 | 0.311 | 0.706 |
| (0.05, 0.15, 0.35) | −0.425 | −0.392 | −0.369 | 0.009 | 0.305 | 0.310 | 0.311 | 0.706 |
| (0.15, 0.05, 0.4) | −0.425 | −0.392 | −0.369 | 0.009 | 0.305 | 0.310 | 0.311 | 0.706 |
| (0.15, 0, 0) | −0.310 | −0.288 | −0.265 | 0.013 | 0.275 | 0.278 | 0.354 | 0.772 |
| (0, 0.15, 0) | −0.310 | −0.288 | −0.265 | 0.013 | 0.275 | 0.278 | 0.354 | 0.772 |
| (0.15, 0, 0.05) | −0.310 | −0.288 | −0.265 | 0.013 | 0.275 | 0.278 | 0.354 | 0.772 |
| (−0.15, 0, 0.05) | −0.310 | −0.288 | −0.265 | 0.013 | 0.275 | 0.278 | 0.354 | 0.772 |
| (0, 0.15, 0.05) | −0.310 | −0.289 | −0.265 | 0.013 | 0.275 | 0.278 | 0.354 | 0.772 |
| (−0.15, 0.15, 0.05) | −0.310 | −0.288 | −0.265 | 0.013 | 0.275 | 0.278 | 0.354 | 0.772 |
| (0.15, 0, 0.1) | −0.310 | −0.288 | −0.265 | 0.013 | 0.275 | 0.278 | 0.354 | 0.772 |
| (0, 0.15, 0.1) | −0.310 | −0.289 | −0.265 | 0.013 | 0.275 | 0.278 | 0.354 | 0.772 |
| (0.15, 0, 0.15) | −0.310 | −0.288 | −0.265 | 0.013 | 0.275 | 0.278 | 0.354 | 0.772 |
| (0, 0.15, 0.15) | −0.310 | −0.289 | −0.265 | 0.013 | 0.275 | 0.278 | 0.354 | 0.772 |
| (0.15, 0, 0.2) | −0.310 | −0.288 | −0.265 | 0.013 | 0.275 | 0.278 | 0.354 | 0.772 |
| (0, 0.15, 0.2) | −0.310 | −0.289 | −0.265 | 0.013 | 0.275 | 0.278 | 0.354 | 0.772 |
| (0.15, 0, 0.25) | −0.310 | −0.288 | −0.265 | 0.013 | 0.275 | 0.278 | 0.354 | 0.772 |
| (0, 0.15, 0.25) | −0.310 | −0.289 | −0.265 | 0.013 | 0.275 | 0.278 | 0.354 | 0.772 |
| (0.15, 0, 0.3) | −0.310 | −0.288 | −0.265 | 0.013 | 0.275 | 0.278 | 0.354 | 0.772 |
| (0, 0.15, 0.3) | −0.310 | −0.288 | −0.265 | 0.013 | 0.275 | 0.278 | 0.354 | 0.772 |
| (0.15, 0, 0.35) | −0.310 | −0.288 | −0.265 | 0.013 | 0.275 | 0.278 | 0.354 | 0.772 |
| (0, 0.15, 0.35) | −0.310 | −0.288 | −0.265 | 0.013 | 0.275 | 0.278 | 0.354 | 0.772 |
| (0.15, 0, 0.4) | −0.310 | −0.288 | −0.265 | 0.013 | 0.275 | 0.278 | 0.354 | 0.772 |
| (0, 0.15, 0.4) | −0.310 | −0.288 | −0.265 | 0.013 | 0.275 | 0.278 | 0.354 | 0.772 |
| (0.3, 0.1, 0) | −1.717 | −1.321 | −1.310 | −0.424 | −0.023 | 0.734 | 0.743 | 1.103 |
| (0.1, 0.3, 0) | −1.717 | −1.321 | −1.310 | −0.424 | −0.023 | 0.734 | 0.743 | 1.103 |
| (−0.3, 0.4, 0) | −1.717 | −1.321 | −1.310 | −0.424 | −0.023 | 0.734 | 0.743 | 1.103 |
| (0.3, 0.1, 0.05) | −1.717 | −1.321 | −1.310 | −0.424 | −0.023 | 0.734 | 0.743 | 1.103 |
| (−0.4, 0.1, 0.05) | −1.717 | −1.321 | −1.310 | −0.424 | −0.023 | 0.734 | 0.743 | 1.103 |
| (0.1, 0.3, 0.05) | −1.717 | −1.321 | −1.310 | −0.424 | −0.023 | 0.734 | 0.743 | 1.103 |
| (−0.4, 0.3, 0.05) | −1.717 | −1.321 | −1.310 | −0.424 | −0.023 | 0.734 | 0.743 | 1.103 |
| (−0.3, 0.4, 0.05) | −1.717 | −1.321 | −1.310 | −0.424 | −0.023 | 0.734 | 0.743 | 1.103 |
| (0.3, 0.1, 0.1) | −1.717 | −1.321 | −1.310 | −0.424 | −0.023 | 0.734 | 0.743 | 1.103 |

For the density VASP printed:

```
       N       E                     dE             d eps       ncg     rms          rms(c)
DAV:   1    -0.849723055807E+03   -0.84972E+03   -0.11590E+03 96720   0.959E+01    0.924E+01
DAV:   2    -0.360223809846E+05   -0.35173E+05   -0.46538E+05 93555   0.131E+03    0.246E+02
DAV:   3    -0.894564214548E+04    0.27077E+05   -0.12953E+04 96060   0.137E+03    0.197E+02
DAV:   4    -0.571626886654E+04    0.32294E+04   -0.18100E+04 99450   0.829E+02    0.182E+02
DAV:   5    -0.961939770428E+03    0.47543E+04   -0.11017E+04 96645   0.559E+02    0.144E+02
DAV:   6    -0.145176076517E+04   -0.48982E+03   -0.48893E+03101280   0.544E+02    0.127E+02
DAV:   7    -0.691133657970E+03    0.76063E+03   -0.13553E+03 96165   0.170E+02    0.864E+01
DAV:   8    -0.786629979461E+03   -0.95496E+02   -0.85229E+02 95940   0.109E+02    0.795E+01
DAV:   9    -0.574120307637E+03    0.21251E+03   -0.25751E+02 91845   0.517E+01    0.615E+01
DAV:  10    -0.773287197294E+03   -0.19917E+03   -0.19397E+02 95985   0.482E+01    0.757E+01
DAV:  11    -0.742468190626E+03    0.30819E+02   -0.25231E+01 94290   0.176E+01    0.742E+01
DAV:  12    -0.480172418691E+03    0.26230E+03   -0.15749E+02 92235   0.332E+01    0.580E+01
DAV:  13    -0.530198058951E+03   -0.50026E+02   -0.18103E+02 89310   0.344E+01    0.680E+01
DAV:  14    -0.422600579213E+03    0.10760E+03   -0.17543E+02 93030   0.226E+01    0.493E+01
DAV:  15    -0.477788106551E+03   -0.55188E+02   -0.18688E+02 88215   0.283E+01    0.641E+01
DAV:  16    -0.471780507295E+03    0.60076E+01   -0.72035E+00 91080   0.103E+01    0.628E+01
DAV:  17    -0.415680916287E+03    0.56100E+02   -0.58592E+01 92595   0.127E+01    0.489E+01
DAV:  18    -0.440403101213E+03   -0.24722E+02   -0.80268E+01 89130   0.112E+01    0.538E+01
DAV:  19    -0.392247637240E+03    0.48155E+02   -0.54618E+01 90015   0.932E+00    0.380E+01
DAV:  20    -0.395181283865E+03   -0.29336E+01   -0.25380E+01 89265   0.977E+00    0.388E+01
DAV:  21    -0.374211742788E+03    0.20970E+02   -0.10198E+02 91230   0.980E+00    0.298E+01
DAV:  22    -0.363990086536E+03    0.10222E+02   -0.14525E+01 88740   0.696E+00    0.284E+01
DAV:  23    -0.357744823487E+03    0.62453E+01   -0.38295E+00 91605   0.462E+00    0.275E+01
DAV:  24    -0.350208326679E+03    0.75365E+01   -0.13274E+00 92820   0.421E+00    0.259E+01
DAV:  25    -0.335002276039E+03    0.15206E+02   -0.14951E+01 87675   0.121E+01    0.195E+01
DAV:  26    -0.333736915480E+03    0.12654E+01   -0.82502E+00 95175   0.774E+00    0.188E+01
DAV:  27    -0.347170114140E+03   -0.13433E+02   -0.75302E+01 92025   0.116E+01    0.213E+01
DAV:  28    -0.324977978977E+03    0.22192E+02   -0.43864E+01 91545   0.153E+01    0.111E+01
DAV:  29    -0.323645836511E+03    0.13321E+01   -0.38520E+00 94080   0.803E+00    0.100E+01
DAV:  30    -0.322147820589E+03    0.14980E+01   -0.14375E+00 94815   0.529E+00    0.911E+00
DAV:  31    -0.321535249986E+03    0.61257E+00   -0.13290E+00 94680   0.463E+00    0.829E+00
DAV:  32    -0.320870857349E+03    0.66439E+00   -0.86006E-01 94770   0.467E+00    0.662E+00
DAV:  33    -0.320957370640E+03   -0.86513E-01   -0.50276E-01 94935   0.354E+00    0.609E+00
DAV:  34    -0.320446402258E+03    0.51097E+00   -0.44304E-01 94830   0.262E+00    0.504E+00
DAV:  35    -0.320398356126E+03    0.48046E-01   -0.23917E-01 91320   0.258E+00    0.451E+00
DAV:  36    -0.319872829843E+03    0.52553E+00   -0.76302E-01 89985   0.501E+00    0.307E+00
DAV:  37    -0.320210803161E+03   -0.33797E+00   -0.48649E-01 90420   0.260E+00    0.323E+00
DAV:  38    -0.320262429017E+03   -0.51626E-01   -0.41488E-02 90000   0.994E-01    0.331E+00
DAV:  39    -0.320271109209E+03   -0.86802E-02   -0.28412E-03 91710   0.305E-01    0.334E+00
DAV:  40    -0.320280369366E+03   -0.92602E-02   -0.13574E-02 92145   0.466E-01    0.329E+00
DAV:  41    -0.320093170685E+03    0.18720E+00   -0.78029E-01 95295   0.306E+00    0.247E+00
DAV:  42    -0.319966638878E+03    0.12653E+00   -0.49963E-01 90495   0.211E+00    0.261E+00
DAV:  43    -0.319834481036E+03    0.13216E+00   -0.11884E-01 88080   0.134E+00    0.224E+00
DAV:  44    -0.319704552806E+03    0.12993E+00   -0.30601E-02 93945   0.970E-01    0.194E+00
DAV:  45    -0.319687590040E+03    0.16963E-01   -0.10254E-01 90750   0.103E+00    0.190E+00
DAV:  46    -0.319667698602E+03    0.19891E-01   -0.21713E-01 94830   0.179E+00    0.218E+00
DAV:  47    -0.319557483063E+03    0.11022E+00   -0.15111E-01 90690   0.218E+00    0.219E+00
DAV:  48    -0.319419689205E+03    0.13779E+00   -0.51826E-02 93135   0.112E+00    0.183E+00
DAV:  49    -0.319288144276E+03    0.13154E+00   -0.43362E-02 95115   0.959E-01    0.150E+00
DAV:  50    -0.319264609133E+03    0.23535E-01   -0.31021E-02 88935   0.801E-01    0.147E+00
DAV:  51    -0.319127514976E+03    0.13709E+00   -0.55308E-02 88410   0.807E-01    0.118E+00
DAV:  52    -0.319026915237E+03    0.10060E+00   -0.52374E-02 90120   0.813E-01    0.961E-01
DAV:  53    -0.319001001155E+03    0.25914E-01   -0.17591E-02 89610   0.426E-01    0.854E-01
DAV:  54    -0.318995351234E+03    0.56499E-02   -0.20329E-03 80745   0.152E-01    0.834E-01
DAV:  55    -0.318976143027E+03    0.19208E-01   -0.25077E-03 89715   0.172E-01    0.781E-01
DAV:  56    -0.318911187850E+03    0.64955E-01   -0.35830E-02 87180   0.674E-01    0.636E-01
DAV:  57    -0.318904586440E+03    0.66014E-02   -0.93894E-03 89160   0.324E-01    0.588E-01
DAV:  58    -0.318900948914E+03    0.36375E-02   -0.63878E-04 81270   0.115E-01    0.574E-01
DAV:  59    -0.318888416774E+03    0.12532E-01   -0.14686E-03 82320   0.170E-01    0.537E-01
DAV:  60    -0.318857147454E+03    0.31269E-01   -0.15215E-02 88065   0.463E-01    0.429E-01
DAV:  61    -0.318849810660E+03    0.73368E-02   -0.71052E-03 89475   0.250E-01    0.355E-01
DAV:  62    -0.318854126992E+03   -0.43163E-02   -0.45777E-03 87375   0.289E-01    0.407E-01
DAV:  63    -0.318848516283E+03    0.56107E-02   -0.91808E-04 84120   0.175E-01    0.367E-01
DAV:  64    -0.318843710987E+03    0.48053E-02   -0.12501E-03 91575   0.151E-01    0.312E-01
DAV:  65    -0.318839380597E+03    0.43304E-02   -0.12300E-03 93555   0.171E-01    0.242E-01
DAV:  66    -0.318837028099E+03    0.23525E-02   -0.82600E-04 81315   0.110E-01    0.204E-01
DAV:  67    -0.318831819248E+03    0.52089E-02   -0.33349E-03 90015   0.261E-01    0.114E-01
DAV:  68    -0.318831615210E+03    0.20404E-03   -0.11477E-03 73725   0.103E-01    0.919E-02
DAV:  69    -0.318831503625E+03    0.11159E-03   -0.51952E-05 53925   0.462E-02    0.878E-02
DAV:  70    -0.318830918056E+03    0.58557E-03   -0.15746E-04 65250   0.642E-02    0.696E-02
DAV:  71    -0.318830574018E+03    0.34404E-03   -0.16628E-04 65580   0.523E-02    0.546E-02
DAV:  72    -0.318829865392E+03    0.70863E-03   -0.11908E-03 83415   0.153E-01    0.140E-02
DAV:  73    -0.318829904857E+03   -0.39465E-04   -0.50023E-04 77295   0.724E-02    0.162E-02
DAV:  74    -0.318829909411E+03   -0.45542E-05   -0.28350E-05 47040   0.308E-02
   1 F= -.31882991E+03 E0= -.31881275E+03  d E =-.343167E-01
```

### The Fermi surface

Counting the electrons on the fine mesh at 300 K puts the Fermi level −20 meV from VASP's. The sheets are:

| Band | Share of the zone filled | States per eV and cell | Speed (10⁶ m/s) | Width (eV) |
| --- | --- | --- | --- | --- |
| 81 | 0.986 | 0.501 | 0.11 | 2.45 |
| 82 | 0.982 | 0.589 | 0.11 | 1.91 |
| 83 | 0.957 | 0.550 | 0.21 | 1.93 |
| 84 | 0.873 | 1.06 | 0.24 | 1.31 |
| 85 | 0.202 | 2.26 | 0.44 | 1.17 |

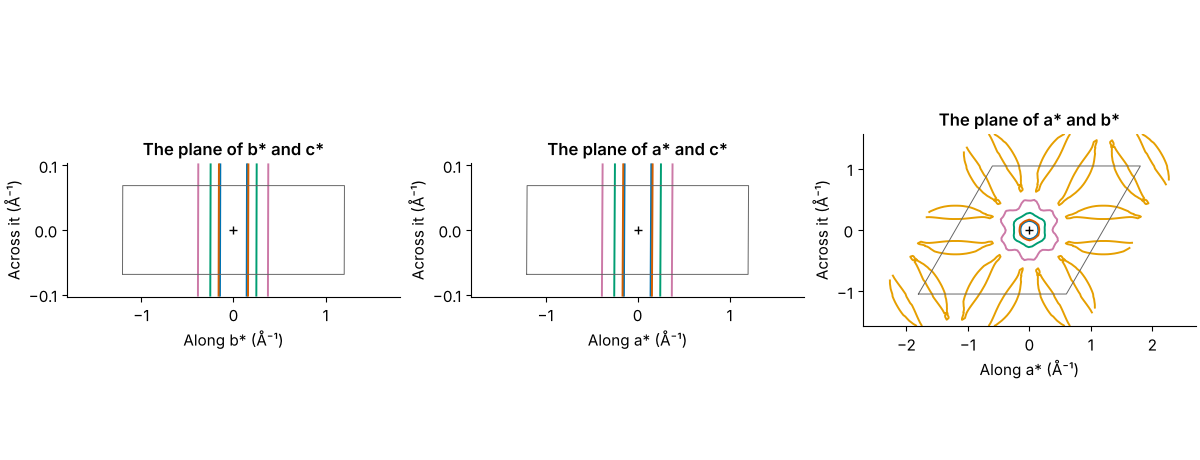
The Fermi surface of MgTiH2N (F2), cut by three planes through Γ, which the cross marks. The grey outline is one cell of the reciprocal lattice, whose a*, b* and c* lie along the Cartesian directions (−0.87, −0.50, 0.04), (0.00, −1.00, 0.02) and (0.00, 0.00, 1.00). A long, thin plane is stretched, so its two axes have different scales. Colours tell the bands apart.

### Conduction

With one time τ between collisions, σ/τ = e² ∑ vv (−∂f/∂E) over a unit volume. At 300 K, in 10¹⁹ S/(m s), it is:

```
   12.002     0.000     0.000
    0.000    12.002     0.000
    0.000     0.000     0.000
```

Each principal value gives a plasma energy ħ√(σ/τε₀). With one free path λ instead, σ/λ is the same sum with each term over its speed. In 10¹⁴ S/m² it is:

```
    3.013     0.000     0.000
    0.000     3.013     0.000
    0.000     0.000     0.000
```

5 bands cross the Fermi level, with 0.13 states per eV and atom and a root mean square speed of 0.33×10⁶ m/s. The unscreened plasma energies along the principal axes are under 0.01, 2.4 and 2.4 eV. The product of the resistivity and the free path is 50×10⁻¹⁶ Ω m², the inverse of the mean σ/λ, which is for grains side by side.

| T (K) | Fermi level (meV) | States per eV and atom | σ/τ (S/(m s)) | σ/τ on the coarser mesh | S (μV/K) | S on the coarser mesh |
| --- | --- | --- | --- | --- | --- | --- |
| 300 | −20 | 0.125 | 8.00×10¹⁹ | 6.77×10¹⁹ | −12.5 | −17.1 |
| 600 | −24 | 0.125 | 8.10×10¹⁹ | 6.58×10¹⁹ | −16.4 | −30.2 |
| 900 | −31 | 0.123 | 8.17×10¹⁹ | 6.47×10¹⁹ | −17.5 | −35.1 |

### Limits

The crystal conducts over twenty times worse along (0.00, 0.00, 1.00) than across it, so band transport hardly applies that way. Two bands touch within 0.1 eV of the Fermi level. The Fourier series rounds that crossing, which tends to make the density of states too high and the speeds too low. A mesh twice as coarse, on the same density, changes the mean σ/τ by 15%, and a Fourier series smooths the places where bands cross. Spin–orbit coupling is left out. The time between collisions wasn't calculated, since that needs the coupling to phonons, so no resistivity is predicted. One time for all carriers often gives a metal's Seebeck coefficient the wrong sign.
